# Simulated properties of Ca9Ge4Kr5O27, polymorph S3

The nominal charges in Ca9Ge4Kr5O27 are Ca +2, Ge +4, Kr +4 and O -2. A structure search gave the polymorphs and their orderings their names. “The learned potential” is the interatomic potential of that search. Our DFT code, like VASP, is a plane-wave DFT code. r²SCAN+EpsX is a hybrid whose share of exact exchange is set by the crystal's calculated ε∞. These logs supplement a report on the compound, whose other calculations supply the inputs that aren't derived here.

S3, an ordered state, as relaxed in r²SCAN+rVV10 with no U, in fractional coordinates:
P1; a 5.786, b 8.289, c 17.625, α 78.4, β 81.8, γ 88.6
Ca 0.752 0.003 0.752
Ca 0.573 0.782 0.598
Ca 0.230 0.137 0.647
Ca 0.687 0.155 0.481
Ca 0.423 0.343 0.811
Ca 0.993 0.563 0.703
Ca 0.133 0.480 0.511
Ca 0.799 0.662 0.904
Ca 0.322 0.963 0.928
Ge 0.313 0.784 0.783
Ge 0.666 0.348 0.611
Ge 0.097 0.872 0.562
Ge 0.900 0.249 0.845
Kr 0.293 0.470 0.995
Kr 0.255 0.040 0.107
Kr 0.743 0.764 0.216
Kr 0.735 0.347 0.127
Kr 0.202 0.978 0.325
O 0.789 0.871 0.019
O 0.956 0.863 0.661
O 0.452 0.335 0.550
O 0.023 0.254 0.746
O 0.512 0.798 0.850
O 0.047 0.851 0.828
O 0.701 0.196 0.333
O 0.172 0.414 0.227
O 0.443 0.916 0.699
O 0.879 0.443 0.415
O 0.649 0.123 0.868
O 0.303 0.590 0.761
O 0.040 0.332 0.407
O 0.344 0.003 0.539
O 0.870 0.912 0.505
O 0.470 0.625 0.402
O 0.985 0.788 0.001
O 0.127 0.202 0.901
O 0.604 0.718 0.419
O 0.596 0.328 0.329
O 0.598 0.795 0.007
O 0.231 0.674 0.572
O 0.777 0.544 0.606
O 0.785 0.454 0.839
O 0.538 0.245 0.703
O 0.911 0.241 0.574
O 0.238 0.536 0.245
Ca has 5 to 7 O at 2.20–2.65 Å (uncounted ones from 2.75); Ge has 4 O at 1.74–1.80 Å; O–O contacts of 1.21–1.35 Å.
By those neighbours, the Ca polyhedra share corners, edges and faces with one another and form sheets; no two Ge share an anion; no two Kr share an anion. All the bonds between cations and anions together form isolated groups and sheets.

A calculation below may use another cell or other axes, or relax the structure again.

## Magnetism of Ca9Ge4Kr5O27, polymorph S3

These runs are our DFT code's, and start from VASP's structure. Unless another functional is named they are based on r²SCAN, with a Hubbard U where the polymorph has one.

These runs look for the magnetic ground state. They fix a Hubbard U, try several fillings of the open shells, and go on to compare spin orders where there are any to compare.

Starting structure, polymorph S3, as r²SCAN+rVV10 relaxed it
atoms  volume (Å³ an atom)
45     18.212

The state that goes on, after relaxation of the cell and atoms in r²SCAN+D4, polymorph S3
state    atoms  volume (Å³ an atom)  space group  E (eV)        gap (eV)  moments (μB)
start 1  45     18.748               P1           -64084.41605  0.589     O |m| 0.00 to 0.58

The primitive cell to which the supercells and wavevectors below refer, and its spins, polymorph S3
a =   5.7768  -0.0073  -0.0863  (Å; length 5.777)
b =  -0.2103   8.3033   0.0631  (Å; length 8.306)
c =   2.9061  -3.5149  17.5205  (Å; length 18.104)
element  fractional position   moment (μB)
O        0.1959 0.8731 0.9882  +0.31
O        0.3153 0.2016 0.6568  +0.50
O        0.8364 0.4225 0.7655  +0.57
O        0.1206 0.4483 0.5788  +0.40
O        0.5363 0.6347 0.5956  +0.53

The order that is called the lowest from here on, polymorph S3
uuuuuddddd in 100/011/002
It lies 0.009 meV a primitive cell above uddddduuuu in 100/020/001, and is taken because a near-tie goes to the earlier supercell in a fixed list, and to parallel spins.

Heisenberg fit, E = −Σ J s·s′ over pairs of unit spins within 11.25 Å, polymorph S3: 36 orders, rms energy 88.144 meV, rms miss of an order that is left out 49.019 meV
pair  distance (Å)  pairs a cell  J (meV)         error (meV)
O–O   2.78–2.78     1             37.246          8.693
O–O   3.14–3.14     1             -0.997          8.612
O–O   3.41–3.56     2             1.662           5.968
O–O   3.73–3.89     2             11.207          6.065
O–O   4.12–4.14     2             0.919           5.609
O–O   4.39–4.39     1             4.265           6.991
O–O   4.80–4.92     2             -0.315          4.370
O–O   5.53–5.72     3             not determined
O–O   5.78–5.78     5             0.283           1.566
O–O   6.46–6.46     1             not determined
O–O   6.68–6.69     2             not determined
O–O   6.94–7.09     3             not determined
O–O   7.22–7.39     4             not determined
O–O   7.58–7.73     4             not determined
O–O   7.88–8.08     3             not determined
O–O   8.13–8.31     8             not determined
O–O   8.53–8.69     3             not determined
O–O   8.84–9.01     4             not determined
O–O   9.05–9.15     3             not determined
O–O   9.46–9.64     4             not determined
O–O   9.67–9.82     4             not determined
O–O   9.94–10.13    9             not determined
O–O   10.22–10.41   10            not determined
O–O   10.46–10.63   3             not determined
O–O   10.70–10.85   4             not determined
O–O   10.93–11.09   3             not determined
O–O   11.15–11.24   3             not determined
a spin had nearly vanished in some of the runs that this fit was given, which can distort the couplings

No Monte Carlo for polymorph S3, as the fit doesn't determine the couplings: it misses an order that is left out by over two fifths of the rms energy
range of the orders' energies, a spin, over k_B (K): 757
a spin had nearly vanished in some of the runs, so this range can include the cost of losing it, and not only that of turning spins

The lowest order after its own relaxation in r²SCAN+D4, polymorph S3. A supercell has its own k-mesh, so this energy doesn't compare with the primitive cell's
state         atoms  volume (Å³ an atom)  space group  E (eV)        gap (eV)  moments (μB)
lowest order  90     18.748               P1           -128168.8328  0.593     O |m| 0.00 to 0.58



Our DFT code, the lowest of the runs with spin–orbit coupling, polymorph S3. Fully relativistic potentials give this energy a zero of its own
Magnetization: |M| = 0.0000 μB,  M = (+0.0000, -0.0000, +0.0000) μB
E sigma→0 (E₀):  -128120.995557 eV

Our DFT code, high-frequency dielectric tensor by linear response in HSE06, polymorph S3, and the hybrid's share of exact exchange
  2.597   -0.051    0.072
 -0.051    2.445   -0.062
  0.072   -0.062    2.229
3 / trace = 3 / 7.272 = 0.413
Our DFT code warned that the k-mesh looks too coarse for this response.

On the structure relaxed in r2SCAN+EpsX+D4, polymorph S3 (90 atoms, P1, 18.742 Å³ an atom). The gaps are between the points of a coarse k-mesh, and so are upper limits
method and order                E (eV)         gap (eV)  net moment (μB)  moments (μB)
r2SCAN+EpsX+D4, lowest order    -128110.52922  5.042     0.0              O |m| 0.00 to 0.60
r2SCAN+EpsX+D4, parallel spins  -128110.52921  5.038     16.0             O |m| 0.00 to 0.60
HSE06+D4, lowest order          -127883.92111  2.026     -4.0             O |m| 0.00 to 0.57
runs in which some moments turned over or changed size, to under a third, and which so ended in another state than they started in: the third row

The lowest order's own cell after that relaxation, and its moments over 0.3 μB, polymorph S3
a =  -5.7403   0.0049  -0.0040  (Å; length 5.740)
b =  -0.4094  16.4657   0.1273  (Å; length 16.471)
c =  -2.9602  -4.7551 -17.8854  (Å; length 18.742)
element  fractional position   moment (μB)
O        0.7818 0.9414 0.0076  +0.35
O        0.6012 0.7842 0.3560  +0.54
O        0.1248 0.8273 0.2382  +0.56
O        0.9114 0.9283 0.4339  +0.31
O        0.0864 0.8723 0.4230  +0.34
O        0.4744 0.0226 0.4040  +0.54
O        0.6168 0.0726 0.4100  +0.60
O        0.5818 0.8288 0.3173  +0.60
O        0.1587 0.8988 0.2593  +0.58
O        0.7818 0.4414 0.0076  -0.35
O        0.6012 0.2843 0.3560  -0.54
O        0.1248 0.3274 0.2383  -0.56
O        0.9114 0.4283 0.4339  -0.31
O        0.0864 0.3723 0.4230  -0.34
O        0.4744 0.5226 0.4040  -0.54
O        0.6169 0.5726 0.4100  -0.60
O        0.5819 0.3288 0.3173  -0.60
O        0.1587 0.3989 0.2594  -0.58

### Limits

An order is the lowest only among the collinear ones that were tried, and on the one state of the open shells that they started from. Any temperature is for classical spins with fitted couplings. For an open f shell that isn't half filled, those leave out the shell's large anisotropy, and the temperature is no prediction.

## Charges and bonding of Ca9Ge4Kr5O27 in polymorph S3

It is one ordered structure, in space group P1.

Bader's analysis divides space at the surfaces across which the electron density has no gradient, so that each nucleus has a basin. The basins were found in the density of all electrons, rebuilt from the projector-augmented waves, with the weights of Yu and Trinkle in critic2. The smooth valence density was then added up in them, since a grid can't resolve the cusps at the nuclei.

The cell has 45 atoms, and these vectors in Å, which fix the axes x, y and z and all fractional coordinates: a₁ = (5.7853, -0.0020, -0.1093); a₂ = (-0.2038, 8.2866, 0.0362); a₃ = (-2.9551, -3.5586, 17.1373). The density is that of r²SCAN+rVV10 in VASP at 600 eV, on a 3×2×1 mesh of k-points, and is tabulated on a grid of 90×120×256 points. No Hubbard U is added. The spins are in the lowest collinear order that was found for a cell of 45 atoms, with all parallel.

```
       N       E                     dE             d eps       ncg     rms          rms(c)
DAV:   1    -0.457619591569E+03   -0.45762E+03   -0.55308E-04  4353   0.107E-01    0.248E-02
DAV:   2    -0.457619593426E+03   -0.18572E-05   -0.30725E-05  2904   0.422E-02    0.247E-02
DAV:   3    -0.457619593980E+03   -0.55367E-06   -0.12437E-05  2904   0.222E-02    0.247E-02
DAV:   4    -0.457619594114E+03   -0.13360E-06   -0.69082E-06  2859   0.196E-02    0.247E-02
DAV:   5    -0.457619595279E+03   -0.11650E-05   -0.44759E-06  2796   0.140E-02
   1 F= -.45761960E+03 E0= -.45761960E+03  d E =-.208110E-28  mag=     8.0000
```

This is critic2's table, with the atoms in order of atomic number. Volumes are in bohr³, each of 0.14818 Å³. The last column has the valence electrons in each basin, and the columns cp, ncp and mult, which label the sites, aren't used. Nor are Pop and Lap, the sums of the whole density and its Laplacian, which the cusps spoil.

```
* Integrated atomic properties
# Integrable properties 1 to 4
# Id   cp   ncp   Name  Z   mult     Volume            Pop             Lap          electrons
  1    1    1      O    8   --   9.02952961E+01  7.90537546E+00  3.18040780E-02  5.92228707E+00
  2    2    2      O    8   --   1.06294192E+02  9.37287094E+00  8.59206345E-01  7.40727234E+00
  3    3    3      O    8   --   1.10267083E+02  9.44345699E+00 -1.17774443E-01  7.37810849E+00
  4    4    4      O    8   --   1.08825422E+02  9.39248444E+00  3.41285496E+00  7.40583156E+00
  5    5    5      O    8   --   1.03073173E+02  9.34980812E+00  1.75239587E-02  7.39014777E+00
  6    6    6      O    8   --   1.13148664E+02  9.45406224E+00  3.65157873E-01  7.37325699E+00
  7    7    7      O    8   --   1.19712728E+02  8.11713517E+00 -1.80530725E-02  6.12974357E+00
  8    8    8      O    8   --   1.25659105E+02  8.01128923E+00 -8.79185486E-03  6.01228192E+00
  9    9    9      O    8   --   9.69494417E+01  9.45050669E+00 -6.00988860E-02  7.37598732E+00
  10   10   10     O    8   --   1.06464701E+02  8.30822404E+00 -1.46232166E-01  6.33301900E+00
  11   11   11     O    8   --   1.19797154E+02  9.36199169E+00 -3.37648392E-01  7.37278012E+00
  12   12   12     O    8   --   1.17446044E+02  9.40864743E+00  6.09251555E-01  7.38911818E+00
  13   13   13     O    8   --   1.09776169E+02  8.38062902E+00  1.02327499E-01  6.31475763E+00
  14   14   14     O    8   --   1.20358279E+02  9.33761217E+00  1.34252137E-01  7.36811743E+00
  15   15   15     O    8   --   1.25709926E+02  9.29344533E+00 -1.47246403E-01  7.33554136E+00
  16   16   16     O    8   --   1.05761552E+02  8.10290704E+00 -7.71754035E-03  6.08316162E+00
  17   17   17     O    8   --   1.14487906E+02  8.44578639E+00  8.65369719E-02  6.47077713E+00
  18   18   18     O    8   --   1.33151599E+02  9.31770768E+00 -1.75961334E-01  7.35193045E+00
  19   19   19     O    8   --   1.14521937E+02  8.00725920E+00  7.62673437E-02  5.98794558E+00
  20   20   20     O    8   --   1.10938404E+02  8.01551936E+00  8.17696705E-02  6.05095810E+00
  21   21   21     O    8   --   1.13921476E+02  8.44169265E+00  6.20483923E-02  6.48323128E+00
  22   22   22     O    8   --   1.09795370E+02  9.36059429E+00  1.28785813E-01  7.38732700E+00
  23   23   23     O    8   --   1.09706612E+02  9.35405829E+00  6.81823094E-02  7.38351535E+00
  24   24   24     O    8   --   1.26591637E+02  9.37841777E+00 -7.21238547E-01  7.41049069E+00
  25   25   25     O    8   --   1.01411300E+02  9.35527519E+00 -2.78593023E-01  7.37172845E+00
  26   26   26     O    8   --   1.04257559E+02  9.40101098E+00 -2.24670284E-01  7.38419677E+00
  27   27   27     O    8   --   1.30910552E+02  7.96802906E+00  9.22114392E-02  6.00350336E+00
  28   28   28     Ca   20  --   7.95510731E+01  1.76406760E+01  1.15079692E-01  8.40723718E+00
  29   29   29     Ca   20  --   8.27262819E+01  1.83519929E+01  3.35193963E-01  8.41410100E+00
  30   30   30     Ca   20  --   7.89956021E+01  1.78990982E+01  1.66244530E-01  8.41750627E+00
  31   31   31     Ca   20  --   8.81526760E+01  1.81056578E+01  8.26200475E-02  8.37604918E+00
  32   32   32     Ca   20  --   8.30397594E+01  1.90068719E+01  1.65718734E-01  8.42110269E+00
  33   33   33     Ca   20  --   8.57407971E+01  1.78022312E+01  7.97204394E-02  8.39752448E+00
  34   34   34     Ca   20  --   8.98026615E+01  1.80013077E+01 -4.00662511E-02  8.38637566E+00
  35   35   35     Ca   20  --   9.38103298E+01  1.77333792E+01  4.89846695E-02  8.39334802E+00
  36   36   36     Ca   20  --   8.83704450E+01  1.75019345E+01 -9.00565402E-03  8.37224562E+00
  37   37   37     Ge   32  --   5.48778517E+01  2.83480352E+01 -5.55111447E-01  1.16212067E+01
  38   38   38     Ge   32  --   5.50218273E+01  2.84609039E+01  8.02878253E-02  1.16416035E+01
  39   39   39     Ge   32  --   5.66380995E+01  2.86814223E+01 -9.07172617E-01  1.16593833E+01
  40   40   40     Ge   32  --   5.92071732E+01  3.10622067E+01 -2.88326443E+00  1.16558970E+01
  41   41   41     Kr   36  --   2.63807146E+02  3.50236823E+01  3.31568613E-01  8.00042449E+00
  42   42   42     Kr   36  --   2.95889921E+02  3.45138299E+01 -1.30065164E-03  7.99265607E+00
  43   43   43     Kr   36  --   3.09100324E+02  3.47475996E+01 -2.43247003E-01  7.98505918E+00
  44   44   44     Kr   36  --   3.14438270E+02  3.43958495E+01 -6.87121831E-01  7.99098067E+00
  45   45   45     Kr   36  --   3.02236343E+02  3.44245950E+01  3.67169649E-02  7.99028558E+00
------------------------------------------------------------------------------------------------
  Sum                            5.53063986E+03  6.91437071E+02  4.01165212E-13  3.48000003E+02
```

critic2 took 7.5 s, reading the grids included, with 16 threads (AMD EPYC).

The basins hold 348.000 of the cell's 348 valence electrons, and fill 819.56 of its 819.56 Å³. An atom's charge is the valence count that the calculation gives it, less the electrons N in its basin. Its radius is that of a sphere of the basin's volume.

The moments are sums of VASP's spin density in soft-edged spheres round the atoms, as large as can be without overlapping (radii O 0.55 Å). They miss the spin between the spheres, so they can lie below VASP's projected moments.

| Site | Atoms | Fractional position | Valence | N | Charge (e) | Volume (Å³) | Radius (Å) | Moment in a sphere (μB) |
| --- | --- | --- | --- | --- | --- | --- | --- | --- |
| Ca1 | 1 | 0.496 0.003 0.248 | 10 | 8.407 | +1.593 | 11.79 | 1.41 | 0.00 |
| Ca2 | 1 | 0.828 0.782 0.402 | 10 | 8.414 | +1.586 | 12.26 | 1.43 | 0.00 |
| Ca3 | 1 | 0.123 0.137 0.353 | 10 | 8.418 | +1.582 | 11.71 | 1.41 | 0.00 |
| Ca4 | 1 | 0.831 0.155 0.519 | 10 | 8.376 | +1.624 | 13.06 | 1.46 | 0.00 |
| Ca5 | 1 | 0.766 0.343 0.189 | 10 | 8.421 | +1.579 | 12.31 | 1.43 | 0.00 |
| Ca6 | 1 | 0.304 0.563 0.297 | 10 | 8.398 | +1.602 | 12.71 | 1.45 | 0.00 |
| Ca7 | 1 | 0.356 0.480 0.489 | 10 | 8.386 | +1.614 | 13.31 | 1.47 | 0.00 |
| Ca8 | 1 | 0.297 0.662 0.096 | 10 | 8.393 | +1.607 | 13.90 | 1.49 | 0.00 |
| Ca9 | 1 | 0.750 0.963 0.072 | 10 | 8.372 | +1.628 | 13.10 | 1.46 | 0.00 |
| Ge1 | 1 | 0.904 0.784 0.217 | 14 | 11.621 | +2.379 | 8.13 | 1.25 | 0.00 |
| Ge2 | 1 | 0.722 0.348 0.389 | 14 | 11.642 | +2.358 | 8.15 | 1.25 | 0.00 |
| Ge3 | 1 | 0.341 0.872 0.438 | 14 | 11.659 | +2.341 | 8.39 | 1.26 | 0.00 |
| Ge4 | 1 | 0.255 0.249 0.155 | 14 | 11.656 | +2.344 | 8.77 | 1.28 | 0.00 |
| Kr1 | 1 | 0.711 0.470 0.005 | 8 | 8.000 | 0.000 | 39.09 | 2.11 | 0.00 |
| Kr2 | 1 | 0.638 0.040 0.893 | 8 | 7.993 | +0.007 | 43.85 | 2.19 | 0.00 |
| Kr3 | 1 | 0.041 0.764 0.784 | 8 | 7.985 | +0.015 | 45.80 | 2.22 | 0.00 |
| Kr4 | 1 | 0.138 0.347 0.873 | 8 | 7.991 | +0.009 | 46.59 | 2.23 | 0.00 |
| Kr5 | 1 | 0.473 0.978 0.675 | 8 | 7.990 | +0.010 | 44.79 | 2.20 | 0.00 |
| O1 | 1 | 0.192 0.871 0.981 | 6 | 5.922 | +0.078 | 13.38 | 1.47 | +0.28 |
| O2 | 1 | 0.383 0.863 0.339 | 6 | 7.407 | -1.407 | 15.75 | 1.56 | 0.00 |
| O3 | 1 | 0.998 0.335 0.450 | 6 | 7.378 | -1.378 | 16.34 | 1.57 | +0.01 |
| O4 | 1 | 0.231 0.254 0.254 | 6 | 7.406 | -1.406 | 16.13 | 1.57 | 0.00 |
| O5 | 1 | 0.638 0.798 0.150 | 6 | 7.390 | -1.390 | 15.27 | 1.54 | 0.00 |
| O6 | 1 | 0.125 0.851 0.172 | 6 | 7.373 | -1.373 | 16.77 | 1.59 | +0.01 |
| O7 | 1 | 0.966 0.196 0.667 | 6 | 6.130 | -0.130 | 17.74 | 1.62 | +0.50 |
| O8 | 1 | 0.601 0.414 0.773 | 6 | 6.012 | -0.012 | 18.62 | 1.64 | +0.58 |
| O9 | 1 | 0.858 0.916 0.301 | 6 | 7.376 | -1.376 | 14.37 | 1.51 | 0.00 |
| O10 | 1 | 0.706 0.443 0.585 | 6 | 6.333 | -0.333 | 15.78 | 1.56 | +0.36 |
| O11 | 1 | 0.484 0.123 0.132 | 6 | 7.373 | -1.373 | 17.75 | 1.62 | 0.00 |
| O12 | 1 | 0.936 0.590 0.239 | 6 | 7.389 | -1.389 | 17.40 | 1.61 | 0.00 |
| O13 | 1 | 0.553 0.332 0.593 | 6 | 6.315 | -0.315 | 16.27 | 1.57 | +0.37 |
| O14 | 1 | 0.117 0.003 0.461 | 6 | 7.368 | -1.368 | 17.84 | 1.62 | 0.00 |
| O15 | 1 | 0.624 0.912 0.495 | 6 | 7.335 | -1.335 | 18.63 | 1.64 | 0.00 |
| O16 | 1 | 0.128 0.625 0.598 | 6 | 6.083 | -0.083 | 15.67 | 1.55 | +0.54 |
| O17 | 1 | 0.014 0.788 0.000 | 6 | 6.471 | -0.471 | 16.97 | 1.59 | +0.16 |
| O18 | 1 | 0.972 0.202 0.099 | 6 | 7.352 | -1.352 | 19.73 | 1.68 | 0.00 |
| O19 | 1 | 0.977 0.718 0.581 | 6 | 5.988 | +0.012 | 16.97 | 1.59 | +0.59 |
| O20 | 1 | 0.075 0.328 0.671 | 6 | 6.051 | -0.051 | 16.44 | 1.58 | +0.56 |
| O21 | 1 | 0.395 0.795 0.993 | 6 | 6.483 | -0.483 | 16.88 | 1.59 | +0.15 |
| O22 | 1 | 0.197 0.674 0.428 | 6 | 7.387 | -1.387 | 16.27 | 1.57 | 0.00 |
| O23 | 1 | 0.616 0.544 0.394 | 6 | 7.383 | -1.383 | 16.26 | 1.57 | 0.00 |
| O24 | 1 | 0.376 0.454 0.161 | 6 | 7.410 | -1.410 | 18.76 | 1.65 | 0.00 |
| O25 | 1 | 0.758 0.245 0.297 | 6 | 7.372 | -1.372 | 15.03 | 1.53 | 0.00 |
| O26 | 1 | 0.515 0.241 0.426 | 6 | 7.384 | -1.384 | 15.45 | 1.55 | 0.00 |
| O27 | 1 | 0.517 0.536 0.755 | 6 | 6.003 | -0.003 | 19.40 | 1.67 | +0.58 |

For an error bar the charges were found again in r²SCAN with lighter settings: 500 eV, a 2×1×1 mesh, a grid of 72×100×216 points and no rVV10.

```
* Integrated atomic properties
# Integrable properties 1 to 4
# Id   cp   ncp   Name  Z   mult     Volume            Pop             Lap          electrons
  1    1    1      O    8   --   9.05740289E+01  8.03499913E+00 -2.39830434E-02  5.92220330E+00
  2    2    2      O    8   --   1.06170703E+02  9.33383735E+00 -6.53231180E-01  7.40618380E+00
  3    3    3      O    8   --   1.09866706E+02  9.35273949E+00 -1.89757655E-01  7.37604384E+00
  4    4    4      O    8   --   1.08758831E+02  9.35288403E+00  2.15951562E-02  7.40442440E+00
  5    5    5      O    8   --   1.02878696E+02  9.37513877E+00  8.93675434E-02  7.38890775E+00
  6    6    6      O    8   --   1.12922671E+02  9.73046374E+00  5.73906848E-01  7.37117861E+00
  7    7    7      O    8   --   1.19606305E+02  8.06108331E+00  2.29827772E-01  6.13004987E+00
  8    8    8      O    8   --   1.26219371E+02  7.97940305E+00 -2.37983969E+00  6.01274233E+00
  9    9    9      O    8   --   9.67583559E+01  9.36811867E+00  4.54863736E-01  7.37438015E+00
  10   10   10     O    8   --   1.06447573E+02  8.28293574E+00  9.07353151E-02  6.33232729E+00
  11   11   11     O    8   --   1.19603782E+02  9.32802271E+00  1.23913205E+00  7.37205035E+00
  12   12   12     O    8   --   1.17300799E+02  9.33227195E+00  4.16058773E-01  7.38753553E+00
  13   13   13     O    8   --   1.09784365E+02  8.41959578E+00  2.15876764E-01  6.31433111E+00
  14   14   14     O    8   --   1.20200463E+02  9.27537248E+00  5.64812450E-02  7.36758962E+00
  15   15   15     O    8   --   1.25506604E+02  9.44196091E+00 -2.81404386E+00  7.33408091E+00
  16   16   16     O    8   --   1.05789285E+02  8.05266043E+00 -1.13711122E-01  6.08486306E+00
  17   17   17     O    8   --   1.14215817E+02  8.66506255E+00 -3.65182162E-02  6.47035784E+00
  18   18   18     O    8   --   1.33269690E+02  9.34907772E+00 -1.25355960E-01  7.35062023E+00
  19   19   19     O    8   --   1.14514505E+02  7.91346079E+00 -7.36890216E-02  5.98622747E+00
  20   20   20     O    8   --   1.10740714E+02  8.04439132E+00  1.74458193E-01  6.05030518E+00
  21   21   21     O    8   --   1.13586663E+02  8.37554709E+00 -7.40739346E-01  6.48261640E+00
  22   22   22     O    8   --   1.09587166E+02  9.34975305E+00 -4.13334296E-01  7.38603869E+00
  23   23   23     O    8   --   1.09501787E+02  9.34027952E+00  1.85684407E+00  7.38225019E+00
  24   24   24     O    8   --   1.26399515E+02  9.40848646E+00  7.55042276E-02  7.40901757E+00
  25   25   25     O    8   --   1.01377492E+02  9.29975254E+00  1.95318046E+00  7.37020330E+00
  26   26   26     O    8   --   1.04167459E+02  9.72575719E+00 -4.58708645E-01  7.38294684E+00
  27   27   27     O    8   --   1.30638920E+02  8.00242865E+00  2.89918771E-01  6.00351177E+00
  28   28   28     Ca   20  --   7.97891551E+01  1.74807982E+01 -1.17432358E+00  8.40821668E+00
  29   29   29     Ca   20  --   8.27490611E+01  1.79364546E+01 -3.48989903E-02  8.41314211E+00
  30   30   30     Ca   20  --   7.92185342E+01  1.77101004E+01  2.71365399E-01  8.41815001E+00
  31   31   31     Ca   20  --   8.85514895E+01  1.79486774E+01 -1.71108599E-01  8.37711064E+00
  32   32   32     Ca   20  --   8.30873968E+01  1.80985820E+01 -2.79361691E+00  8.42067360E+00
  33   33   33     Ca   20  --   8.61606568E+01  1.94387904E+01  9.50453885E-01  8.39899317E+00
  34   34   34     Ca   20  --   8.98293439E+01  1.81019416E+01 -1.47081354E-01  8.38629834E+00
  35   35   35     Ca   20  --   9.39846475E+01  1.77669306E+01  3.36513279E-01  8.39308706E+00
  36   36   36     Ca   20  --   8.87226764E+01  1.76450045E+01 -2.63228625E+00  8.37296073E+00
  37   37   37     Ge   32  --   5.50774942E+01  2.82972163E+01 -5.31499031E-01  1.16277727E+01
  38   38   38     Ge   32  --   5.51669841E+01  3.66583232E+01 -1.35930242E+00  1.16469355E+01
  39   39   39     Ge   32  --   5.65098610E+01  2.80915663E+01  2.22080685E-01  1.16635292E+01
  40   40   40     Ge   32  --   5.90314280E+01  2.81584855E+01 -3.79078186E-01  1.16605279E+01
  41   41   41     Kr   36  --   2.63684972E+02  4.25289455E+01  2.75882951E+00  7.99983832E+00
  42   42   42     Kr   36  --   2.95918024E+02  6.69173491E+01  5.84594749E+00  7.99223294E+00
  43   43   43     Kr   36  --   3.09370764E+02  3.46642748E+01  3.64997379E-01  7.98559796E+00
  44   44   44     Kr   36  --   3.14126901E+02  3.44074042E+01 -1.97032486E+00  7.99093433E+00
  45   45   45     Kr   36  --   3.03051179E+02  3.82130788E+01  7.29164135E-01  7.99087079E+00
  46    --   --    ??   --  --   2.21028709E-01  1.38930474E-04 -6.70463748E-04  1.38915181E-04
------------------------------------------------------------------------------------------------
  Sum                            5.53063986E+03  7.40259547E+02  5.02490443E-12  3.47999998E+02
```

critic2 took 4.3 s, reading the grids included, with 16 threads (Intel(R) Xeon(R) Processor).

Then they were found with those settings in the hybrid HSE06.

```
       N       E                     dE             d eps       ncg     rms          rms(c)
DAV:   1    -0.356771533143E+03   -0.35677E+03   -0.54040E+00  2648   0.203E+01    0.540E+00
DAV:   2    -0.356890325921E+03   -0.11879E+00   -0.80704E-01  2536   0.396E+00    0.272E+00
DAV:   3    -0.356878759995E+03    0.11566E-01   -0.93507E-02  2816   0.146E+00    0.200E+00
DAV:   4    -0.356866350738E+03    0.12409E-01   -0.33575E-02  2112   0.707E-01    0.142E+00
DAV:   5    -0.356862627281E+03    0.37235E-02   -0.19373E-02  1744   0.374E-01    0.104E+00
DAV:   6    -0.356861928058E+03    0.69922E-03   -0.10301E-02  1224   0.235E-01    0.787E-01
DAV:   7    -0.356861662125E+03    0.26593E-03   -0.57885E-03  1264   0.235E-01    0.595E-01
DAV:   8    -0.356861291123E+03    0.37100E-03   -0.33978E-03  1456   0.228E-01    0.438E-01
DAV:   9    -0.356860990202E+03    0.30092E-03   -0.18478E-03  1368   0.211E-01    0.311E-01
DAV:  10    -0.356860806068E+03    0.18413E-03   -0.82000E-04  1064   0.163E-01    0.221E-01
DAV:  11    -0.356860713940E+03    0.92128E-04   -0.74022E-04  1072   0.137E-01    0.156E-01
DAV:  12    -0.356860647654E+03    0.66286E-04   -0.36867E-04   960   0.118E-01    0.115E-01
DAV:  13    -0.356860577105E+03    0.70550E-04   -0.25889E-04   920   0.103E-01    0.851E-02
DAV:  14    -0.356860508324E+03    0.68781E-04   -0.19960E-04   912   0.911E-02
   1 F= -.35686051E+03 E0= -.35686051E+03  d E =-.196026E-35  mag=     8.0000
```

```
* Integrated atomic properties
# Integrable properties 1 to 4
# Id   cp   ncp   Name  Z   mult     Volume            Pop             Lap          electrons
  1    1    1      O    8   --   9.07133490E+01  8.03714489E+00 -4.23067267E-02  5.92487356E+00
  2    2    2      O    8   --   1.06547559E+02  9.35147194E+00 -6.39919664E-01  7.42258903E+00
  3    3    3      O    8   --   1.10145651E+02  9.37168441E+00 -1.52450809E-01  7.39376809E+00
  4    4    4      O    8   --   1.09126189E+02  9.36924033E+00 -1.69771085E-03  7.41980948E+00
  5    5    5      O    8   --   1.03199585E+02  9.39362601E+00  1.28055768E-01  7.40682112E+00
  6    6    6      O    8   --   1.13379262E+02  9.74970268E+00  5.30404374E-01  7.38992057E+00
  7    7    7      O    8   --   1.18737495E+02  8.03185360E+00  1.90301704E-01  6.10186678E+00
  8    8    8      O    8   --   1.26481725E+02  7.97978558E+00 -2.45373107E+00  6.01412221E+00
  9    9    9      O    8   --   9.70615526E+01  9.38483575E+00  4.13767422E-01  7.39016182E+00
  10   10   10     O    8   --   1.07947721E+02  8.33008085E+00 -3.90815960E-01  6.37876226E+00
  11   11   11     O    8   --   1.19922712E+02  9.34556562E+00  1.79483872E+00  7.38911233E+00
  12   12   12     O    8   --   1.17691950E+02  9.34852660E+00  4.22103779E-01  7.40295333E+00
  13   13   13     O    8   --   1.11288312E+02  8.46447370E+00  1.58731538E-01  6.35852576E+00
  14   14   14     O    8   --   1.20441047E+02  9.29378024E+00  9.38724848E-02  7.38489426E+00
  15   15   15     O    8   --   1.25868403E+02  9.46233431E+00 -2.68447092E+00  7.35361111E+00
  16   16   16     O    8   --   1.05405467E+02  8.03873278E+00 -1.55367426E-01  6.07175602E+00
  17   17   17     O    8   --   1.14103882E+02  8.66300300E+00 -2.19719422E-01  6.46897014E+00
  18   18   18     O    8   --   1.33668238E+02  9.36748992E+00 -1.71230260E-01  7.36876907E+00
  19   19   19     O    8   --   1.14165682E+02  7.89672240E+00 -7.96456886E-02  5.97040614E+00
  20   20   20     O    8   --   1.09593381E+02  8.00734774E+00  1.90711598E-01  6.01426701E+00
  21   21   21     O    8   --   1.13584568E+02  8.37616713E+00 -1.06648651E+00  6.48373241E+00
  22   22   22     O    8   --   1.09910631E+02  9.36707471E+00 -3.37641721E-01  7.40233583E+00
  23   23   23     O    8   --   1.09777218E+02  9.35665177E+00  2.02437205E+00  7.39745560E+00
  24   24   24     O    8   --   1.26606495E+02  9.42357970E+00  1.57820390E-01  7.42364848E+00
  25   25   25     O    8   --   1.01738459E+02  9.31779395E+00  1.90177555E+00  7.38706428E+00
  26   26   26     O    8   --   1.04504192E+02  9.74277987E+00 -9.44282080E-03  7.39885184E+00
  27   27   27     O    8   --   1.30928628E+02  8.00158846E+00  6.05026287E-01  6.00369255E+00
  28   28   28     Ca   20  --   7.94734508E+01  1.74636426E+01 -1.25701788E+00  8.39070704E+00
  29   29   29     Ca   20  --   8.24299010E+01  1.79194343E+01 -3.56442505E-02  8.39559763E+00
  30   30   30     Ca   20  --   7.89019908E+01  1.76927452E+01  2.79715495E-01  8.40023231E+00
  31   31   31     Ca   20  --   8.82201801E+01  1.79315103E+01 -1.40094983E-01  8.35968613E+00
  32   32   32     Ca   20  --   8.27381000E+01  1.80810542E+01 -2.50745058E+00  8.40292330E+00
  33   33   33     Ca   20  --   8.59502086E+01  1.94226837E+01  8.99474495E-01  8.38236602E+00
  34   34   34     Ca   20  --   8.93987616E+01  1.80845059E+01 -1.85542605E-01  8.36858185E+00
  35   35   35     Ca   20  --   9.37398741E+01  1.77491493E+01  2.45544329E-01  8.37566438E+00
  36   36   36     Ca   20  --   8.83931283E+01  1.76277240E+01 -3.49832480E+00  8.35604153E+00
  37   37   37     Ge   32  --   5.41621209E+01  2.82686153E+01 -4.82657472E-01  1.15987019E+01
  38   38   38     Ge   32  --   5.42158428E+01  3.66284358E+01 -1.56980850E+00  1.16164311E+01
  39   39   39     Ge   32  --   5.54675347E+01  2.80598521E+01  2.02185788E-01  1.16312933E+01
  40   40   40     Ge   32  --   5.78110214E+01  2.81272595E+01 -4.00285189E-01  1.16290018E+01
  41   41   41     Kr   36  --   2.63967119E+02  4.25283493E+01  2.92804397E+00  8.00055178E+00
  42   42   42     Kr   36  --   2.95933744E+02  6.69166648E+01  6.17213736E+00  7.99392952E+00
  43   43   43     Kr   36  --   3.09241280E+02  3.46643046E+01  4.30388216E-01  7.98838708E+00
  44   44   44     Kr   36  --   3.14548732E+02  3.44073430E+01 -1.93289839E+00  7.99386534E+00
  45   45   45     Kr   36  --   3.03283312E+02  3.82129530E+01  6.47635170E-01  7.99316611E+00
  46    --   --    ??   --  --   2.24204264E-01  1.28338849E-04 -2.25513398E-03  1.29195028E-04
------------------------------------------------------------------------------------------------
  Sum                            5.53063986E+03  7.40259393E+02 -5.71824792E-12  3.47999998E+02
```

The error bar is the root of the sum of the squares of the two changes in each element's mean. It covers the settings and the choice between these two functionals, and not the choice of how to divide space.

| Element | First run (e) | Lighter settings (e) | HSE06 (e) | ± |
| --- | --- | --- | --- | --- |
| Ca | +1.602 | +1.601 | +1.619 | 0.017 |
| Ge | +2.355 | +2.350 | +2.381 | 0.031 |
| Kr | +0.008 | +0.008 | +0.006 | 0.002 |
| O | -0.884 | -0.883 | -0.893 | 0.010 |

Hirshfeld's rule divides space otherwise. It shares the density at each point among the atoms in proportion to their free, neutral densities, and usually gives smaller charges. Here it was applied to the smooth valence density of the first run.

```
* Integrated atomic properties
# Integrable properties 1 to 4
# Id   cp   ncp   Name  Z   mult     Volume            Pop             Lap          electrons
  1    1    1      O    8   --   8.37728823E+01  7.85782891E+00 -2.78514421E-01  5.87500721E+00
  2    2    2      O    8   --   5.73735117E+01  8.30148011E+00 -2.68971189E+00  6.35028009E+00
  3    3    3      O    8   --   5.94036827E+01  8.43010389E+00 -2.54231904E+00  6.37996177E+00
  4    4    4      O    8   --   5.79909215E+01  8.32118581E+00 -2.66972064E+00  6.34953075E+00
  5    5    5      O    8   --   5.69986949E+01  8.33565840E+00 -2.54443171E+00  6.39111683E+00
  6    6    6      O    8   --   5.99172585E+01  8.42629726E+00 -2.54367259E+00  6.36148019E+00
  7    7    7      O    8   --   1.04780436E+02  7.99962471E+00 -4.87326190E-01  6.01250276E+00
  8    8    8      O    8   --   1.25318246E+02  8.00799488E+00 -4.89051955E-02  6.00895420E+00
  9    9    9      O    8   --   5.43346451E+01  8.42193755E+00 -2.59827884E+00  6.36412579E+00
  10   10   10     O    8   --   8.07834491E+01  8.06467834E+00 -8.83002957E-01  6.09011676E+00
  11   11   11     O    8   --   6.17829223E+01  8.35383836E+00 -2.50373319E+00  6.38027663E+00
  12   12   12     O    8   --   5.94091746E+01  8.38149709E+00 -2.50624137E+00  6.37879224E+00
  13   13   13     O    8   --   8.34219345E+01  8.14129000E+00 -8.96179149E-01  6.07605012E+00
  14   14   14     O    8   --   6.26003133E+01  8.33424195E+00 -2.49730819E+00  6.38019245E+00
  15   15   15     O    8   --   6.83963490E+01  8.35614563E+00 -2.26513918E+00  6.41479502E+00
  16   16   16     O    8   --   8.98985977E+01  7.97126707E+00 -5.56091364E-01  5.95177073E+00
  17   17   17     O    8   --   8.26775665E+01  8.14038388E+00 -1.09754953E+00  6.16605104E+00
  18   18   18     O    8   --   7.03336845E+01  8.37535040E+00 -2.26206103E+00  6.42610633E+00
  19   19   19     O    8   --   9.70113109E+01  7.92529391E+00 -4.25223808E-01  5.90622289E+00
  20   20   20     O    8   --   1.01093115E+02  7.95115155E+00 -2.91934137E-01  5.98680952E+00
  21   21   21     O    8   --   8.33470818E+01  8.13103076E+00 -1.10753108E+00  6.17328067E+00
  22   22   22     O    8   --   5.92467678E+01  8.35064885E+00 -2.52673146E+00  6.39197244E+00
  23   23   23     O    8   --   5.77473252E+01  8.32118249E+00 -2.54926236E+00  6.36758611E+00
  24   24   24     O    8   --   6.22875442E+01  8.34481356E+00 -2.54732430E+00  6.39121105E+00
  25   25   25     O    8   --   5.56471693E+01  8.32355693E+00 -2.57870186E+00  6.35691245E+00
  26   26   26     O    8   --   5.78618963E+01  8.36171526E+00 -2.60333171E+00  6.36031103E+00
  27   27   27     O    8   --   1.27801737E+02  7.96258840E+00 -4.63237074E-02  5.99802952E+00
  28   28   28     Ca   20  --   1.46748238E+02  1.88810469E+01  3.74834113E+00  9.65351056E+00
  29   29   29     Ca   20  --   1.64529112E+02  1.95885235E+01  3.77064971E+00  9.65746381E+00
  30   30   30     Ca   20  --   1.46269230E+02  1.91381636E+01  3.73808281E+00  9.66286573E+00
  31   31   31     Ca   20  --   2.10454652E+02  1.93686304E+01  4.16423857E+00  9.64064631E+00
  32   32   32     Ca   20  --   1.71870204E+02  2.02427183E+01  3.64404052E+00  9.66228963E+00
  33   33   33     Ca   20  --   1.59087194E+02  1.89969212E+01  3.50733808E+00  9.59829431E+00
  34   34   34     Ca   20  --   2.08435755E+02  1.92345748E+01  4.04882821E+00  9.62166115E+00
  35   35   35     Ca   20  --   2.16401761E+02  1.89789203E+01  3.86172867E+00  9.63677771E+00
  36   36   36     Ca   20  --   2.21609084E+02  1.87800374E+01  4.07164734E+00  9.64907204E+00
  37   37   37     Ge   32  --   1.17251834E+02  3.01467533E+01  3.31200454E+00  1.33451649E+01
  38   38   38     Ge   32  --   1.15176376E+02  3.02470143E+01  3.27883322E+00  1.33520376E+01
  39   39   39     Ge   32  --   1.25372205E+02  3.04764938E+01  3.42768836E+00  1.33823458E+01
  40   40   40     Ge   32  --   1.36611912E+02  3.28627959E+01  3.36863561E+00  1.33846502E+01
  41   41   41     Kr   36  --   2.21352014E+02  3.47666942E+01 -7.65823821E-01  7.74818765E+00
  42   42   42     Kr   36  --   2.74397028E+02  3.44006715E+01 -3.25065311E-01  7.88164550E+00
  43   43   43     Kr   36  --   3.02129042E+02  3.47333324E+01  3.46790684E-03  7.97093983E+00
  44   44   44     Kr   36  --   2.94088470E+02  3.43486618E+01 -1.14175766E-01  7.94418142E+00
  45   45   45     Kr   36  --   2.77617535E+02  3.43523310E+01 -1.93908883E-01  7.91882253E+00
------------------------------------------------------------------------------------------------
  Sum                            5.53063986E+03  6.91437071E+02  1.42752477E-11  3.48000003E+02
```

critic2 took 14.1 s, reading the grids included, with 16 threads (AMD EPYC).

| Element | Valence | Mean N | Hirshfeld charge (e) | Bader charge (e) |
| --- | --- | --- | --- | --- |
| Ca | 10 | 9.643 | +0.357 | +1.602 |
| Ge | 14 | 13.366 | +0.634 | +2.355 |
| Kr | 8 | 7.893 | +0.107 | +0.008 |
| O | 6 | 6.233 | -0.233 | -0.884 |

The nominal charges are oxidation states that were assumed with the composition, and not calculated, so they need not be this structure's. Against them the mean Bader charges are Ca +1.60 for +2 (80%), Ge +2.36 for +4 (59%), Kr +0.01 for +4 (0%) and O -0.88 for -2 (44%).

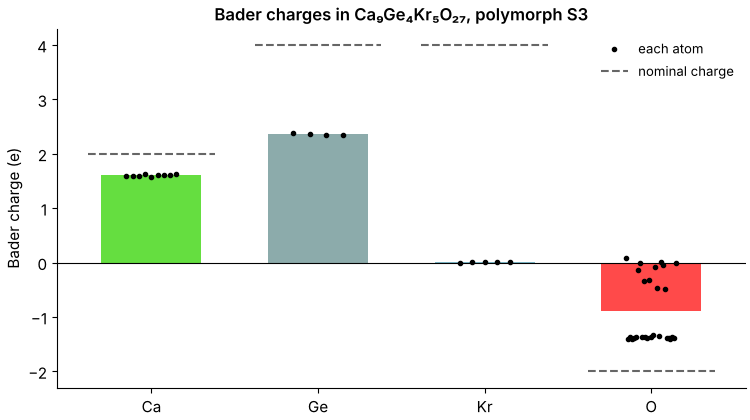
The Bader charge of each atom (dots) and each element's mean (bars), with the assumed nominal charges (dashed).

Neighbours are pairs with no third atom in the sphere that they span, and within 1.2 times either atom's nearest distance, with each distance scaled by the two covalent radii. A contact with under a fifth of the density of the densest one between the same elements is left out, as is one whose line dips twice. Along each pair's straight line the density of all electrons was interpolated, and its least value found. That lies close to the bond critical point of an unbent bond. It is low where closed shells touch, and higher where electrons are shared. Its place divides the distance into two radii.

| Pair | Distance (Å) | In the cell | Least density (e/Å³) | First radius (Å) | Second radius (Å) |
| --- | --- | --- | --- | --- | --- |
| O27–O8 | 1.208 | 1 | 3.732 | 0.60 | 0.60 |
| O16–O19 | 1.214 | 1 | 3.678 | 0.61 | 0.61 |
| O20–O7 | 1.234 | 1 | 3.480 | 0.62 | 0.62 |
| O10–O13 | 1.309 | 1 | 2.821 | 0.65 | 0.65 |
| O1–O17 | 1.348 | 1 | 2.546 | 0.70 | 0.65 |
| O1–O21 | 1.352 | 1 | 2.519 | 0.70 | 0.65 |
| Ge1–O12 | 1.739 | 1 | 1.111 | 0.83 | 0.90 |
| Ge2–O25 | 1.741 | 1 | 1.109 | 0.84 | 0.91 |
| Ge2–O23 | 1.741 | 1 | 1.109 | 0.84 | 0.91 |
| Ge3–O15 | 1.742 | 1 | 1.113 | 0.84 | 0.91 |
| Ge4–O18 | 1.742 | 1 | 1.110 | 0.84 | 0.91 |
| Ge1–O9 | 1.744 | 1 | 1.101 | 0.84 | 0.91 |
| Ge1–O6 | 1.757 | 1 | 1.075 | 0.84 | 0.91 |
| Ge4–O11 | 1.766 | 1 | 1.051 | 0.85 | 0.92 |
| Ge3–O14 | 1.770 | 1 | 1.042 | 0.85 | 0.92 |
| Ge2–O26 | 1.772 | 1 | 1.044 | 0.85 | 0.92 |
| Ge1–O5 | 1.775 | 1 | 1.024 | 0.85 | 0.92 |
| Ge2–O3 | 1.775 | 1 | 1.029 | 0.85 | 0.92 |
| Ge4–O4 | 1.784 | 1 | 1.012 | 0.86 | 0.93 |
| Ge3–O22 | 1.788 | 1 | 1.002 | 0.86 | 0.93 |
| Ge4–O24 | 1.794 | 1 | 0.989 | 0.86 | 0.93 |
| Ge3–O2 | 1.798 | 1 | 0.982 | 0.86 | 0.93 |
| Ca5–O12 | 2.196 | 1 | 0.378 | 1.12 | 1.08 |
| Ca8–O5 | 2.205 | 1 | 0.372 | 1.10 | 1.10 |
| Ca5–O25 | 2.226 | 1 | 0.354 | 1.11 | 1.11 |
| Ca6–O12 | 2.227 | 1 | 0.364 | 1.11 | 1.11 |
| Ca8–O6 | 2.236 | 1 | 0.357 | 1.12 | 1.12 |
| Ca7–O22 | 2.238 | 1 | 0.353 | 1.12 | 1.12 |
| Ca4–O15 | 2.245 | 1 | 0.345 | 1.12 | 1.12 |
| Ca9–O18 | 2.252 | 1 | 0.336 | 1.13 | 1.13 |
| Ca8–O24 | 2.266 | 1 | 0.324 | 1.13 | 1.13 |
| Ca2–O23 | 2.267 | 1 | 0.322 | 1.13 | 1.13 |
| Ca6–O23 | 2.280 | 1 | 0.320 | 1.14 | 1.14 |
| Ca3–O9 | 2.284 | 1 | 0.311 | 1.14 | 1.14 |
| Ca7–O3 | 2.292 | 1 | 0.301 | 1.15 | 1.15 |
| Ca9–O5 | 2.292 | 1 | 0.315 | 1.15 | 1.15 |
| Ca2–O9 | 2.305 | 1 | 0.297 | 1.15 | 1.15 |
| Ca5–O18 | 2.316 | 1 | 0.301 | 1.16 | 1.16 |
| Ca2–O15 | 2.318 | 1 | 0.300 | 1.16 | 1.16 |
| Ca1–O9 | 2.324 | 1 | 0.291 | 1.16 | 1.16 |
| Ca2–O22 | 2.334 | 1 | 0.287 | 1.17 | 1.17 |
| Ca9–O11 | 2.336 | 1 | 0.260 | 1.17 | 1.17 |
| Ca3–O4 | 2.337 | 1 | 0.265 | 1.17 | 1.17 |
| Ca1–O2 | 2.341 | 1 | 0.266 | 1.17 | 1.17 |
| Ca5–O11 | 2.353 | 1 | 0.280 | 1.18 | 1.18 |
| Ca4–O14 | 2.363 | 1 | 0.242 | 1.18 | 1.18 |
| Ca3–O3 | 2.364 | 1 | 0.268 | 1.18 | 1.18 |
| Ca7–O26 | 2.377 | 1 | 0.264 | 1.19 | 1.19 |
| Ca4–O3 | 2.390 | 1 | 0.251 | 1.20 | 1.20 |
| Ca2–O14 | 2.393 | 1 | 0.256 | 1.20 | 1.20 |
| Ca3–O14 | 2.397 | 1 | 0.248 | 1.20 | 1.20 |
| Ca1–O25 | 2.403 | 1 | 0.235 | 1.20 | 1.20 |
| Ca3–O25 | 2.432 | 1 | 0.225 | 1.22 | 1.22 |
| Ca1–O11 | 2.434 | 1 | 0.226 | 1.22 | 1.22 |
| Ca4–O26 | 2.438 | 1 | 0.226 | 1.19 | 1.24 |
| Ca3–O26 | 2.444 | 1 | 0.212 | 1.22 | 1.22 |
| Ca1–O5 | 2.452 | 1 | 0.215 | 1.20 | 1.25 |
| Ca8–O21 | 2.452 | 1 | 0.211 | 1.23 | 1.23 |
| Ca7–O10 | 2.454 | 1 | 0.196 | 1.23 | 1.23 |
| Ca5–O24 | 2.456 | 1 | 0.216 | 1.20 | 1.25 |
| Ca6–O2 | 2.464 | 1 | 0.214 | 1.21 | 1.26 |
| Ca9–O21 | 2.484 | 1 | 0.183 | 1.24 | 1.24 |
| Ca1–O6 | 2.485 | 1 | 0.191 | 1.24 | 1.24 |
| Ca9–O17 | 2.491 | 1 | 0.182 | 1.25 | 1.25 |
| Ca6–O24 | 2.516 | 1 | 0.187 | 1.23 | 1.28 |
| Ca6–O22 | 2.520 | 1 | 0.186 | 1.23 | 1.29 |
| Ca6–O4 | 2.526 | 1 | 0.185 | 1.24 | 1.29 |
| Ca7–O13 | 2.527 | 1 | 0.164 | 1.26 | 1.26 |
| Ca8–O17 | 2.543 | 1 | 0.167 | 1.25 | 1.30 |
| Ca4–O7 | 2.561 | 1 | 0.140 | 1.28 | 1.28 |
| Ca4–O13 | 2.580 | 1 | 0.138 | 1.29 | 1.29 |
| Ca7–O23 | 2.583 | 1 | 0.159 | 1.27 | 1.32 |
| Ca1–O4 | 2.614 | 1 | 0.154 | 1.28 | 1.33 |
| Ca4–O10 | 2.637 | 1 | 0.122 | 1.32 | 1.32 |
| Ca7–O16 | 2.652 | 1 | 0.105 | 1.33 | 1.33 |
| Ca3–O2 | 2.749 | 1 | 0.116 | 1.35 | 1.40 |
| Ca2–O2 | 2.764 | 1 | 0.112 | 1.35 | 1.41 |
| Ca1–Ca3 | 3.195 | 1 | 0.042 | 1.60 | 1.60 |
| Kr5–O7 | 3.377 | 1 | 0.034 | 1.86 | 1.52 |
| Kr3–O1 | 3.378 | 1 | 0.037 | 1.86 | 1.52 |
| Kr5–O16 | 3.406 | 1 | 0.037 | 1.87 | 1.53 |
| Kr3–O16 | 3.416 | 1 | 0.035 | 1.88 | 1.54 |
| Kr5–O15 | 3.419 | 1 | 0.044 | 1.81 | 1.61 |
| Kr3–O27 | 3.435 | 2 | 0.032 | 1.89 | 1.55 |
| Kr5–O7 | 3.475 | 1 | 0.032 | 1.91 | 1.56 |
| Kr5–O19 | 3.496 | 1 | 0.032 | 1.92 | 1.57 |
| Kr3–O19 | 3.499 | 1 | 0.030 | 1.92 | 1.57 |
| Ca9–Kr2 | 3.310 | 1 | 0.051 | 1.49 | 1.82 |
| Ca8–Kr1 | 3.400 | 1 | 0.042 | 1.53 | 1.87 |
| Ca5–Kr1 | 3.585 | 1 | 0.029 | 1.61 | 1.97 |
| Ca8–Kr1 | 3.656 | 1 | 0.025 | 1.65 | 2.01 |
| Ca9–Kr1 | 4.017 | 1 | 0.018 | 1.81 | 2.21 |
| Kr1–Kr4 | 3.687 | 1 | 0.042 | 1.84 | 1.84 |
| Kr1–Kr4 | 3.739 | 1 | 0.037 | 1.87 | 1.87 |
| Kr2–Kr5 | 3.745 | 1 | 0.037 | 1.87 | 1.87 |
| Kr2–Kr3 | 3.829 | 1 | 0.031 | 1.91 | 1.91 |
| Kr2–Kr4 | 3.912 | 1 | 0.027 | 1.96 | 1.96 |
| Kr2–Kr4 | 3.914 | 1 | 0.027 | 1.96 | 1.96 |
| Kr3–Kr5 | 4.004 | 1 | 0.023 | 2.00 | 2.00 |
| Kr2–Kr3 | 4.046 | 1 | 0.020 | 2.02 | 2.02 |
| Kr3–Kr4 | 4.077 | 1 | 0.019 | 2.04 | 2.04 |
| Kr3–Kr5 | 4.121 | 1 | 0.018 | 2.06 | 2.06 |

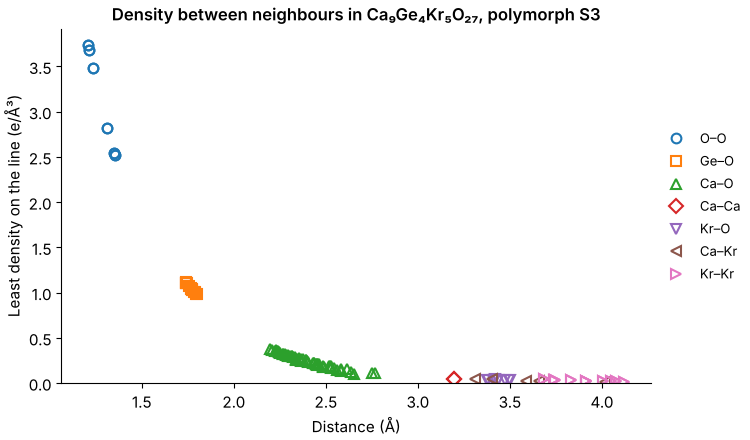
The least electron density on the straight line between each pair of neighbours, against their distance.

This is the density in e/Å³ along the densest contact of each pair of elements, against the share of the way from the first atom to the second.

| Share | O–O, 1.21 Å | Ge–O, 1.74 Å | Ca–O, 2.20 Å | Ca–Ca, 3.19 Å | Kr–O, 3.42 Å | Ca–Kr, 3.31 Å | Kr–Kr, 3.69 Å |
| --- | --- | --- | --- | --- | --- | --- | --- |
| 0.15 | 15.2 | 64 | 8.54 | 4.97 | 4.42 | 4.75 | 3.34 |
| 0.20 | 7.23 | 30.9 | 5.5 | 2.63 | 1.9 | 2.36 | 1.59 |
| 0.25 | 5.59 | 12.9 | 3.89 | 1.11 | 1.08 | 0.952 | 0.847 |
| 0.30 | 4.92 | 5.41 | 2.36 | 0.438 | 0.575 | 0.356 | 0.419 |
| 0.35 | 4.41 | 2.54 | 1.32 | 0.175 | 0.289 | 0.137 | 0.2 |
| 0.40 | 4.04 | 1.49 | 0.741 | 0.0808 | 0.145 | 0.0651 | 0.0972 |
| 0.45 | 3.81 | 1.15 | 0.464 | 0.0493 | 0.0761 | 0.0509 | 0.0532 |
| 0.50 | 3.73 | 1.13 | 0.378 | 0.0421 | 0.0481 | 0.0662 | 0.042 |
| 0.55 | 3.81 | 1.29 | 0.424 | 0.0497 | 0.0454 | 0.111 | 0.0553 |
| 0.60 | 4.04 | 1.61 | 0.591 | 0.0818 | 0.0655 | 0.2 | 0.102 |
| 0.65 | 4.41 | 2.09 | 0.922 | 0.177 | 0.122 | 0.37 | 0.207 |
| 0.70 | 4.92 | 2.81 | 1.51 | 0.441 | 0.253 | 0.689 | 0.429 |
| 0.75 | 5.59 | 3.82 | 2.48 | 1.12 | 0.551 | 1.21 | 0.86 |
| 0.80 | 7.22 | 5.06 | 3.99 | 2.64 | 1.27 | 2.06 | 1.6 |
| 0.85 | 15.1 | 6.87 | 6.03 | 4.98 | 2.87 | 5.05 | 3.34 |

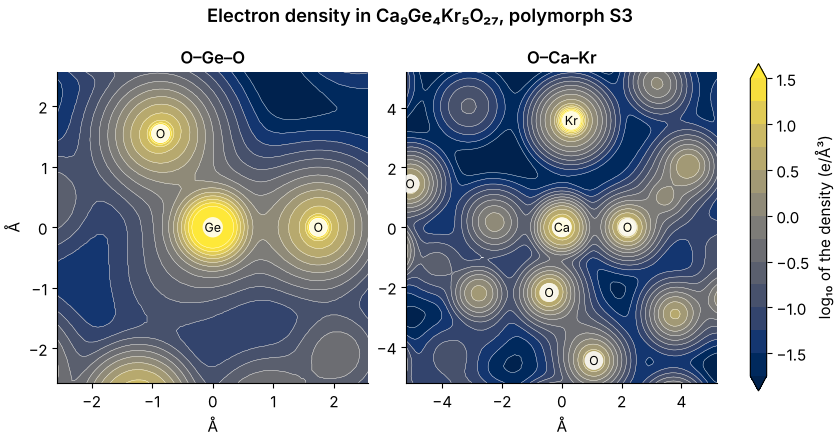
The density of all electrons in planes through O–Ge–O and O–Ca–Kr, with contours a quarter of a decade apart. Atoms within 0.35 Å of a plane are labelled.

The electron localisation function, ELF, is near 1 where electrons pair, 0.5 in a uniform gas, and near 0 between closed shells. It was found from the smooth valence orbitals, as the mean of the two spins', on a grid of 36×50×108 points, so it is only qualitative near a nucleus, and means nothing inside the cores. These are its values along the same lines.

| Share | O–O | Ge–O | Ca–O | Ca–Ca | Kr–O | Ca–Kr | Kr–Kr |
| --- | --- | --- | --- | --- | --- | --- | --- |
| 0.25 | 0.47 | 0.03 | 0.85 | 0.81 | 0.89 | 0.82 | 0.88 |
| 0.30 | 0.58 | 0.09 | 0.84 | 0.59 | 0.86 | 0.60 | 0.82 |
| 0.35 | 0.68 | 0.17 | 0.71 | 0.20 | 0.77 | 0.17 | 0.69 |
| 0.40 | 0.76 | 0.26 | 0.43 | 0.04 | 0.54 | 0.02 | 0.33 |
| 0.45 | 0.80 | 0.35 | 0.16 | 0.01 | 0.16 | 0.02 | 0.05 |
| 0.50 | 0.82 | 0.48 | 0.09 | 0.01 | 0.03 | 0.10 | 0.02 |
| 0.55 | 0.80 | 0.64 | 0.20 | 0.01 | 0.03 | 0.47 | 0.06 |
| 0.60 | 0.76 | 0.75 | 0.51 | 0.04 | 0.10 | 0.73 | 0.39 |
| 0.65 | 0.68 | 0.79 | 0.77 | 0.21 | 0.41 | 0.82 | 0.71 |
| 0.70 | 0.59 | 0.77 | 0.85 | 0.59 | 0.67 | 0.87 | 0.83 |
| 0.75 | 0.48 | 0.71 | 0.85 | 0.81 | 0.79 | 0.89 | 0.88 |

| Pair | Mean ELF where the density is least |
| --- | --- |
| O–O | 0.79 |
| Ge–O | 0.41 |
| Ca–O | 0.07 |
| Ca–Ca | 0.01 |
| Kr–O | 0.01 |
| Ca–Kr | 0.01 |
| Kr–Kr | 0.01 |

Its maxima above 0.6 that lie over 0.45 Å from every nucleus mark bonding pairs, lone pairs, or the closed outer shell of an anion or a cation. One this close to a heavy atom can lie inside its core. In a void with almost no density the function is unreliable. Those over 0.5 Å beyond the nearest atom's covalent radius aren't listed. This is the highest beside each site.

| Nearest site | ELF | Fractional position | Distance (Å) | Next nearest | Its distance (Å) |
| --- | --- | --- | --- | --- | --- |
| O1 | 0.93 | 0.167 0.900 0.954 | 0.57 | O17 | 1.68 |
| O13 | 0.93 | 0.611 0.280 0.602 | 0.58 | O10 | 1.55 |
| O10 | 0.92 | 0.806 0.420 0.593 | 0.61 | O13 | 1.62 |
| O17 | 0.92 | 0.944 0.840 0.000 | 0.60 | O1 | 1.56 |
| O21 | 0.92 | 0.361 0.740 0.009 | 0.63 | O1 | 1.58 |
| O20 | 0.91 | 0.167 0.340 0.694 | 0.61 | O7 | 1.58 |
| O7 | 0.91 | 0.000 0.160 0.694 | 0.62 | O20 | 1.60 |
| O19 | 0.90 | 0.000 0.780 0.574 | 0.57 | O16 | 1.59 |
| O27 | 0.90 | 0.472 0.540 0.722 | 0.60 | O8 | 1.61 |
| O8 | 0.90 | 0.639 0.360 0.750 | 0.61 | O27 | 1.63 |
| Kr1 | 0.90 | 0.722 0.380 0.981 | 0.79 | Kr2 | 2.93 |
| Kr2 | 0.90 | 0.583 0.960 0.861 | 0.80 | O21 | 3.27 |
| O16 | 0.90 | 0.222 0.640 0.593 | 0.58 | O19 | 1.57 |
| Kr5 | 0.90 | 0.556 0.040 0.657 | 0.83 | O7 | 2.64 |
| Kr4 | 0.89 | 0.000 0.320 0.852 | 0.82 | O8 | 2.69 |
| Kr3 | 0.89 | 0.972 0.720 0.741 | 0.81 | O16 | 2.83 |
| Ca2 | 0.88 | 0.861 0.760 0.435 | 0.65 | O22 | 2.10 |
| Ca8 | 0.88 | 0.333 0.660 0.130 | 0.59 | O24 | 1.91 |
| Ca7 | 0.88 | 0.333 0.460 0.454 | 0.61 | O22 | 2.06 |
| Ca5 | 0.88 | 0.750 0.360 0.157 | 0.59 | O18 | 2.12 |
| Ca4 | 0.88 | 0.806 0.140 0.481 | 0.63 | O26 | 2.06 |
| Ca9 | 0.88 | 0.750 0.000 0.046 | 0.60 | O18 | 2.04 |
| Ca6 | 0.87 | 0.250 0.520 0.315 | 0.63 | O12 | 2.22 |
| Ca3 | 0.87 | 0.028 0.120 0.361 | 0.61 | O9 | 1.95 |
| O15 | 0.87 | 0.639 0.900 0.528 | 0.61 | Ge3 | 2.09 |
| Ca1 | 0.87 | 0.556 0.040 0.231 | 0.60 | O11 | 1.98 |
| O18 | 0.87 | 0.972 0.200 0.065 | 0.61 | Ge4 | 2.04 |
| O14 | 0.87 | 0.139 0.060 0.491 | 0.62 | Ca4 | 2.07 |
| O11 | 0.87 | 0.444 0.060 0.111 | 0.59 | Ge4 | 2.05 |
| O6 | 0.87 | 0.194 0.900 0.194 | 0.60 | Ca1 | 1.92 |
| O2 | 0.87 | 0.444 0.920 0.333 | 0.62 | Ca1 | 1.85 |
| O22 | 0.87 | 0.111 0.680 0.444 | 0.62 | Ca2 | 1.96 |
| O4 | 0.87 | 0.167 0.200 0.259 | 0.61 | Ca3 | 1.90 |
| O23 | 0.87 | 0.694 0.600 0.407 | 0.62 | Ca2 | 1.71 |
| O9 | 0.86 | 0.944 0.960 0.315 | 0.59 | Ca3 | 1.72 |
| O26 | 0.86 | 0.444 0.200 0.398 | 0.62 | Ca3 | 1.90 |
| O3 | 0.86 | 0.028 0.400 0.472 | 0.61 | Ca7 | 1.95 |
| O12 | 0.86 | 0.861 0.540 0.222 | 0.58 | Ca5 | 1.67 |
| O25 | 0.86 | 0.861 0.220 0.306 | 0.64 | Ca3 | 1.81 |
| O24 | 0.86 | 0.361 0.480 0.130 | 0.64 | Ca8 | 1.75 |
| O5 | 0.86 | 0.583 0.740 0.130 | 0.59 | Ca8 | 1.72 |

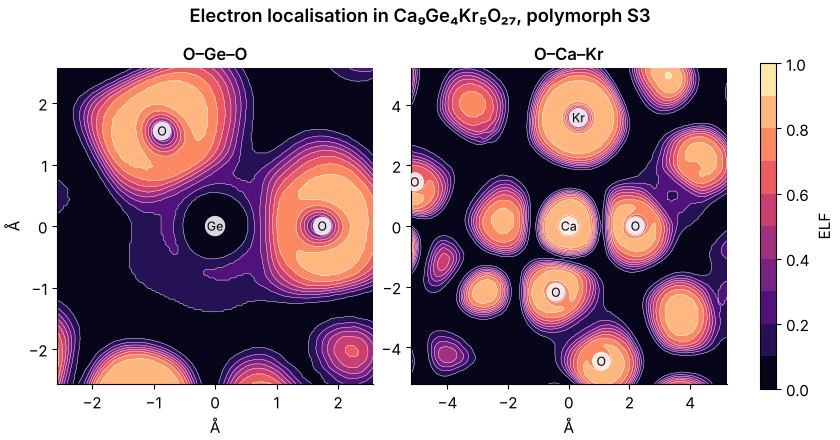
The electron localisation function of the valence electrons in planes through O–Ge–O and O–Ca–Kr. Atoms within 0.35 Å of a plane are labelled, and values inside their cores mean nothing. Any specks or ragged edges where the density is low are numerical noise.

VASP averages an electron's electrostatic energy in the smooth density over a small sphere round each nucleus. Between atoms of one element, a lower energy tends to bind the core electrons more tightly. It isn't a core level, which also feels exchange and correlation, and the true shape of the atom's own shells inside its sphere. So calculated core levels can split by more or less. These are VASP's values in eV, with the atoms in order of atomic number.

```
 average (electrostatic) potential at core
       1-126.8807       2-120.5346       3-120.9033       4-120.6704       5-121.0686
       6-120.9978       7-125.3579       8-125.6047       9-120.7271      10-123.8597
      11-120.8936      12-121.0181      13-123.8313      14-120.5836      15-120.5347
      16-125.8326      17-123.5593      18-120.8872      19-125.8151      20-125.4137
      21-123.4717      22-120.6004      23-121.0534      24-121.0085      25-120.7649
      26-120.7485      27-125.6075      28 -99.6727      29 -99.4428      30 -99.4936
      31-100.3934      32 -99.5899      33-100.0194      34-100.3381      35-100.4828
      36-100.5839      37 -36.7392      38 -36.6751      39 -36.5161      40 -36.7778
      41-102.4504      42-102.0582      43-101.5309      44-101.8913      45-101.3970
```

| Site | Energy at the core (eV) | Below the element's mean (eV) | Madelung potential of the Bader charges (V) | Of the nominal charges (V) |
| --- | --- | --- | --- | --- |
| Ca1 | -99.673 | -0.33 | -14.90 | -23.02 |
| Ca2 | -99.443 | -0.56 | -14.95 | -41.39 |
| Ca3 | -99.494 | -0.51 | -15.06 | -36.52 |
| Ca4 | -100.393 | +0.39 | -15.20 | -57.46 |
| Ca5 | -99.590 | -0.41 | -14.46 | -9.76 |
| Ca6 | -100.019 | +0.02 | -14.06 | -26.02 |
| Ca7 | -100.338 | +0.34 | -14.73 | -58.41 |
| Ca8 | -100.483 | +0.48 | -14.22 | -3.52 |
| Ca9 | -100.584 | +0.58 | -14.60 | -4.18 |
| Ge1 | -36.739 | +0.06 | -26.28 | -40.24 |
| Ge2 | -36.675 | 0.00 | -26.22 | -65.69 |
| Ge3 | -36.516 | -0.16 | -26.56 | -66.50 |
| Ge4 | -36.778 | +0.10 | -25.97 | -30.28 |
| Kr1 | -102.450 | +0.58 | – | +8.70 |
| Kr2 | -102.058 | +0.19 | -1.13 | +9.78 |
| Kr3 | -101.531 | -0.33 | -2.12 | -15.95 |
| Kr4 | -101.891 | +0.03 | -1.42 | +3.63 |
| Kr5 | -101.397 | -0.47 | -2.01 | -33.83 |
| O1 | -126.881 | +4.35 | -4.90 | +18.47 |
| O2 | -120.535 | -1.99 | +17.63 | +12.17 |
| O3 | -120.903 | -1.62 | +17.40 | -7.47 |
| O4 | -120.670 | -1.86 | +17.88 | +23.23 |
| O5 | -121.069 | -1.46 | +18.32 | +34.98 |
| O6 | -120.998 | -1.53 | +17.72 | +30.75 |
| O7 | -125.358 | +2.83 | -0.30 | -18.06 |
| O8 | -125.605 | +3.08 | -2.10 | +0.99 |
| O9 | -120.727 | -1.80 | +18.22 | +17.48 |
| O10 | -123.860 | +1.33 | +1.52 | -39.16 |
| O11 | -120.894 | -1.63 | +17.36 | +37.06 |
| O12 | -121.018 | -1.51 | +18.77 | +28.73 |
| O13 | -123.831 | +1.30 | +0.98 | -36.20 |
| O14 | -120.584 | -1.94 | +16.55 | -2.09 |
| O15 | -120.535 | -1.99 | +16.09 | -2.73 |
| O16 | -125.833 | +3.31 | -0.19 | -32.50 |
| O17 | -123.559 | +1.03 | +4.49 | +26.17 |
| O18 | -120.887 | -1.64 | +17.18 | +46.87 |
| O19 | -125.815 | +3.29 | -2.06 | -29.76 |
| O20 | -125.414 | +2.89 | -1.82 | -27.27 |
| O21 | -123.472 | +0.94 | +4.48 | +26.26 |
| O22 | -120.600 | -1.93 | +17.45 | -0.25 |
| O23 | -121.053 | -1.47 | +18.45 | +4.26 |
| O24 | -121.008 | -1.52 | +18.41 | +40.29 |
| O25 | -120.765 | -1.76 | +17.97 | +17.50 |
| O26 | -120.749 | -1.78 | +17.46 | -2.84 |
| O27 | -125.608 | +3.08 | -2.22 | -5.28 |

The Madelung potentials are Ewald sums over point charges at the other nuclei. A higher one binds electrons more tightly, but it leaves out the atom's own charge and the shapes of its neighbours, so it need not follow small shifts. Their energy, E = ½ Σ qV, is -9.50 eV per atom with the Bader charges and -19.61 with the nominal ones.

## Inelastic neutron scattering of polymorph S3

The phonons here are calculated in the learned interatomic potential that was used for the structure search.

A neutron that creates a phonon loses that phonon's energy, so the scattering at each momentum transfer Q maps the spectrum. For one mode of angular frequency ω and eigenvector e, the strength is |Σ b·exp(−Q·U·Q/2)·(Q·e)/√m|²·(n + 1)·ħ/(2ω). Σ runs over the primitive cell's N atoms, b is the natural element's coherent scattering length in pymatgen's table, U the atom's mean square displacement, m its mass and n the mode's occupation. The dynamical matrix is taken at Q with the atoms' positions in its phases, so e already holds the phase factor through which the atoms interfere. S(Q, E) is the sum of the strengths in an energy bin, averaged over the directions of Q, and divided by N and by the bin's width. Modes under 0.1 THz are left out.

### Polymorph S3

The phonons are the learned potential's, from a supercell of 2115 atoms. In each of 40 shells of Q, 0.25 1/Å thick, 100 vectors were drawn at random. The table gives S(Q, E) in thousandths of fm² per meV and atom, averaged over ranges of Q in 1/Å. Empty rows are skipped. Below the optical modes the scattering comes from few of the vectors, and is the least sure. Warming fills the low modes, but its thermal factor also weakens every one-phonon line, so the warm spectrum can lie under the cold one at high energies.

| Energy (meV) | 20 K, Q 0 to 2 | 20 K, Q 2 to 4 | 20 K, Q 4 to 6 | 20 K, Q 6 to 8 | 20 K, Q 8 to 10 | 300 K, Q 2 to 10 |
| --- | --- | --- | --- | --- | --- | --- |
| 0.0 to 2.6 | 37.4 | 204.9 | 452.0 | 559.7 | 571.4 | 610.1 |
| 2.6 to 5.2 | 26.0 | 154.8 | 339.7 | 464.7 | 507.8 | 240.0 |
| 5.2 to 7.8 | 18.0 | 90.6 | 218.6 | 292.8 | 307.5 | 137.5 |
| 7.8 to 10.4 | 9.8 | 61.6 | 148.8 | 206.3 | 225.2 | 112.2 |
| 10.4 to 13.0 | 6.6 | 35.3 | 101.8 | 147.5 | 193.1 | 102.4 |
| 13.0 to 15.5 | 3.8 | 29.0 | 79.7 | 125.3 | 164.9 | 79.4 |
| 15.5 to 18.1 | 2.4 | 18.3 | 47.5 | 80.7 | 117.8 | 58.7 |
| 18.1 to 20.7 | 2.0 | 16.3 | 40.6 | 67.0 | 99.4 | 46.5 |
| 20.7 to 23.3 | 2.2 | 21.7 | 54.4 | 93.5 | 131.3 | 55.0 |
| 23.3 to 25.9 | 1.8 | 15.6 | 39.7 | 68.8 | 98.7 | 39.0 |
| 25.9 to 28.5 | 1.7 | 12.4 | 31.8 | 56.5 | 80.8 | 30.8 |
| 28.5 to 31.1 | 1.2 | 8.6 | 22.0 | 39.9 | 57.5 | 20.5 |
| 31.1 to 33.7 | 1.3 | 9.0 | 25.4 | 44.6 | 63.8 | 21.8 |
| 33.7 to 36.3 | 1.1 | 7.4 | 19.5 | 33.9 | 49.8 | 17.8 |
| 36.3 to 38.9 | 1.2 | 7.7 | 19.8 | 35.0 | 50.4 | 17.8 |
| 38.9 to 41.5 | 1.1 | 6.7 | 18.1 | 32.6 | 44.4 | 15.9 |
| 41.5 to 44.1 | 1.0 | 5.8 | 15.7 | 25.6 | 38.5 | 13.1 |
| 44.1 to 46.6 | 0.7 | 4.9 | 12.4 | 21.0 | 30.0 | 9.7 |
| 46.6 to 49.2 | 1.0 | 5.9 | 15.6 | 29.5 | 39.3 | 12.8 |
| 49.2 to 51.8 | 0.9 | 6.3 | 15.6 | 28.5 | 38.7 | 12.5 |
| 51.8 to 54.4 | 0.8 | 4.9 | 12.8 | 22.1 | 30.3 | 9.6 |
| 54.4 to 57.0 | 0.8 | 4.3 | 11.2 | 20.1 | 27.6 | 8.8 |
| 57.0 to 59.6 | 0.8 | 4.0 | 10.0 | 16.9 | 25.0 | 7.6 |
| 59.6 to 62.2 | 0.4 | 1.8 | 4.8 | 8.1 | 11.1 | 3.3 |
| 62.2 to 64.8 | 0.3 | 1.4 | 3.7 | 5.8 | 8.6 | 2.3 |
| 80.3 to 82.9 | 0.2 | 0.9 | 3.5 | 5.0 | 6.8 | 1.4 |
| 82.9 to 85.5 | 0.2 | 1.3 | 3.4 | 6.0 | 8.7 | 2.5 |
| 85.5 to 88.1 | 0.3 | 2.5 | 6.0 | 10.8 | 15.6 | 4.9 |
| 88.1 to 90.7 | 0.2 | 1.8 | 4.4 | 7.9 | 12.1 | 3.6 |
| 90.7 to 93.3 | 0.5 | 2.8 | 6.5 | 12.1 | 17.7 | 5.5 |
| 93.3 to 95.9 | 0.7 | 3.1 | 7.4 | 13.7 | 20.4 | 6.1 |
| 95.9 to 98.5 | 0.5 | 2.8 | 6.4 | 12.4 | 18.1 | 4.9 |
| 98.5 to 101.1 | 0.4 | 2.0 | 4.7 | 8.4 | 12.1 | 3.3 |
| 101.1 to 103.7 | 0.3 | 1.6 | 3.5 | 6.5 | 9.7 | 2.8 |
| 103.7 to 106.3 | 0.2 | 1.1 | 2.2 | 3.7 | 5.4 | 1.2 |
| 106.3 to 108.8 | 0.0 | 0.7 | 0.8 | 1.9 | 2.5 | 0.5 |
| 108.8 to 111.4 | 0.1 | 0.7 | 0.7 | 1.7 | 2.6 | 0.5 |
| 129.6 to 132.2 | 0.1 | 1.2 | 1.8 | 3.5 | 5.0 | 0.9 |
| 139.9 to 142.5 | 0.1 | 1.1 | 1.4 | 3.4 | 4.1 | 0.7 |
| 197.0 to 199.5 | 0.2 | 2.4 | 2.6 | 2.7 | 3.9 | 0.2 |

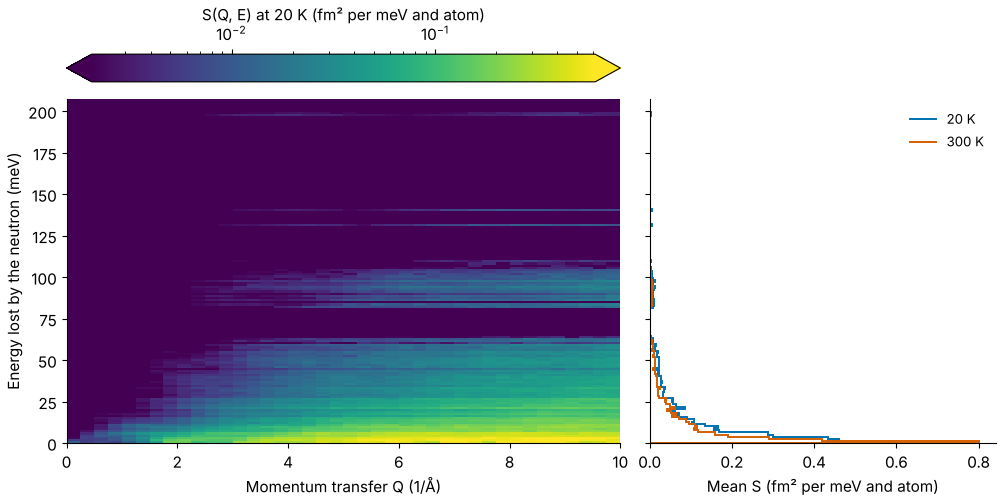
The coherent one-phonon scattering by a powder of S3 at 20 K (left, on a logarithmic scale), and its mean over Q from 2 to 10 1/Å at two temperatures (right). The speckle comes from sampling 100 vectors in each shell of Q.

These are the peaks of the mean spectrum at 20 K. A peak is a bin, 1.30 meV wide, that stands over three combined standard errors above the dip between it and any higher one. The search starts after the first bin that lies wholly above 0.1 THz, and at most the ten highest are listed. The spectrum is highest at 1.9 meV, with S = 0.4608 ±0.0068, but that bin doesn't pass this test, so the table omits it.

| Energy (meV) | THz | S (fm² per meV and atom) | Standard error of S over ten batches of directions |
| --- | --- | --- | --- |
| 9.7 | 2.35 | 0.1655 | ±0.0013 |
| 17.5 | 4.23 | 0.0722 | ±0.0005 |
| 21.4 | 5.17 | 0.0861 | ±0.0011 |
| 33.0 | 7.99 | 0.0374 | ±0.0002 |
| 36.9 | 8.93 | 0.0292 | ±0.0004 |
| 48.6 | 11.75 | 0.0236 | ±0.0005 |
| 55.1 | 13.32 | 0.0193 | ±0.0002 |
| 59.0 | 14.26 | 0.0148 | ±0.0002 |
| 93.9 | 22.72 | 0.0134 | ±0.0003 |
| 97.8 | 23.66 | 0.0120 | ±0.0003 |

### Limits

As a test, six supercells were drawn from the harmonic phonons' own distribution of displacements, with zero-point motion. This is the rms force that the harmonic constants miss in them, as a share of the whole, at the first of 100, 300 and 600 K where it passes 40%. The test's supercell is smaller than the phonons', and has harmonic constants of its own. A large share need not shift an element's mean frequency much.

| T (K) | All atoms of S3 | O | Ca | Ge | Kr |
| --- | --- | --- | --- | --- | --- |
| 100 | 75% | 80% | 23% | 20% | 60% |

The bars cover the sampling alone. Incoherent scattering, absorption, scattering by several phonons and the modes' widths are left out, as is which Q and E an instrument can reach. For these phonons DFT's structure of S3 was relaxed afresh in the learned potential, which changed it by 4.8% in volume and up to 0.69 Å in an atom's place. The phonons are those of the result, which can differ from the search's structure too. With the force constants interpolated between the supercell's own wave vectors, S3 has imaginary modes down to 0.25i THz, which are left out of any sum that meets them. At q = (−1/2, 1/2, −1) in the conventional cell's reciprocal axes, interpolation gives 0.25i THz, and a supercell that holds that wave vector gives 0.25i THz. So the potential has a weak instability there, and values that hang on the lowest modes are unsure. In S3 75% of the rms force at 100 K isn't harmonic, so its values at that temperature and above are rough. No separate long-range electric term is added to the phonons, so the splitting of longitudinal from transverse optical modes is missing at Γ and rough near it. The potential has no spins, and magnetic scattering is left out.

## Powder patterns and thermal motion of polymorph S3

DFT here is VASP in r²SCAN+rVV10.

The phonons here are calculated in the learned interatomic potential that was used for the structure search.

A powder pattern is how a laboratory would recognise the phase. The lines' places follow from the cell by Bragg's law, λ = 2d sin θ, and their strengths from the structure factor F = Σ f·exp(−2π² g·U·g)·exp(2πi g·r), summed over the atoms. Here g is the reciprocal vector of length 1/d, r an atom's place, U its tensor of mean square displacements, and f its scattering strength. For X-rays f starts at the atomic number and falls with sin θ/λ, and for neutrons it's a fixed length, which doesn't grow with the atomic number. Both come from standard tables for neutral, natural atoms. The wavelength is set to λ = 1.5406 Å (copper Kα₁) throughout.

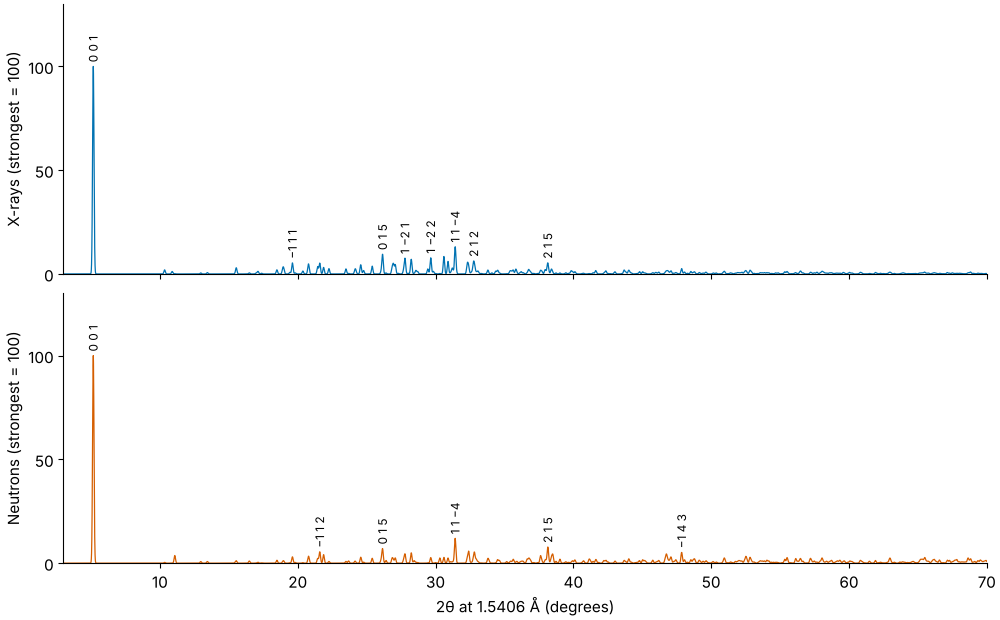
The calculated powder pattern of S3, for X-rays (top) and neutrons (bottom). Lines are given a full width of 0.12°, and some strong peaks are labelled, in the conventional cell of S3, by the reflection that adds the most at their top.

### Polymorph S3

DFT's static cell, in P1, has a = 5.786, b = 8.289 and c = 17.625 Å, with α = 78.4°, β = 81.8° and γ = 88.6°. No thermal expansion could be calculated for it, so that cell is used, and a warm sample's lines would shift.

#### Thermal motion

An atom of mass m has U = Σ E·e·e*/(m·ω²), averaged over the mesh's wave vectors and summed over the branches, where E is a mode's energy with its zero-point part and e the atom's part of its eigenvector. These come from the learned potential's harmonic phonons, on a mesh of 12×8×4. A finite mesh misses a little of the longest waves' motion. At 300 K the distinct sites have the following, in Å², with B = 8π²U for the mean.

| Element and Wyckoff letter | x | y | z | Least U | Middle | Greatest | Mean U | B |
| --- | --- | --- | --- | --- | --- | --- | --- | --- |
| O a | 0.7891 | 0.8712 | 0.0193 | 0.0222 | 0.0324 | 0.0664 | 0.0403 | 3.18 |
| O a | 0.9563 | 0.8632 | 0.6607 | 0.0104 | 0.0175 | 0.0298 | 0.0192 | 1.52 |
| O a | 0.4517 | 0.3347 | 0.5504 | 0.0086 | 0.0108 | 0.0230 | 0.0141 | 1.12 |
| O a | 0.0228 | 0.2541 | 0.7458 | 0.0117 | 0.0183 | 0.0248 | 0.0183 | 1.44 |
| O a | 0.5121 | 0.7981 | 0.8495 | 0.0125 | 0.0134 | 0.0280 | 0.0180 | 1.42 |
| O a | 0.0470 | 0.8508 | 0.8283 | 0.0130 | 0.0247 | 0.1263 | 0.0547 | 4.32 |
| O a | 0.7009 | 0.1961 | 0.3328 | 0.0502 | 0.1570 | 0.2616 | 0.1563 | 12.34 |
| O a | 0.1718 | 0.4136 | 0.2274 | 0.1554 | 0.2886 | 0.8265 | 0.4235 | 33.44 |
| O a | 0.4429 | 0.9164 | 0.6987 | 0.0105 | 0.0199 | 0.0367 | 0.0224 | 1.77 |
| O a | 0.8794 | 0.4433 | 0.4151 | 0.0198 | 0.0295 | 0.0470 | 0.0321 | 2.53 |
| O a | 0.6487 | 0.1227 | 0.8675 | 0.0091 | 0.0133 | 0.0234 | 0.0153 | 1.21 |
| O a | 0.3027 | 0.5895 | 0.7614 | 0.0074 | 0.0138 | 0.3644 | 0.1285 | 10.15 |
| O a | 0.0401 | 0.3318 | 0.4067 | 0.0237 | 0.0289 | 0.0518 | 0.0348 | 2.75 |
| O a | 0.3441 | 0.0033 | 0.5387 | 0.0088 | 0.0108 | 0.0221 | 0.0139 | 1.10 |
| O a | 0.8704 | 0.9118 | 0.5055 | 0.0101 | 0.0148 | 0.0320 | 0.0190 | 1.50 |
| O a | 0.4696 | 0.6248 | 0.4022 | 0.0496 | 0.1065 | 0.1911 | 0.1157 | 9.14 |
| O a | 0.9852 | 0.7880 | 0.0005 | 0.0185 | 0.0295 | 0.0551 | 0.0344 | 2.71 |
| O a | 0.1273 | 0.2017 | 0.9007 | 0.0101 | 0.0219 | 0.0247 | 0.0189 | 1.49 |
| O a | 0.6036 | 0.7177 | 0.4192 | 0.0691 | 0.1590 | 0.2380 | 0.1554 | 12.27 |
| O a | 0.5959 | 0.3281 | 0.3293 | 0.0752 | 0.1741 | 0.3070 | 0.1854 | 14.64 |
| O a | 0.5983 | 0.7950 | 0.0068 | 0.0216 | 0.0309 | 0.0453 | 0.0326 | 2.58 |
| O a | 0.2309 | 0.6737 | 0.5724 | 0.0080 | 0.0100 | 0.0347 | 0.0176 | 1.39 |
| O a | 0.7773 | 0.5436 | 0.6065 | 0.0079 | 0.0117 | 0.0348 | 0.0182 | 1.43 |
| O a | 0.7850 | 0.4538 | 0.8386 | 0.0094 | 0.0216 | 0.0302 | 0.0204 | 1.61 |
| O a | 0.5382 | 0.2450 | 0.7034 | 0.0115 | 0.0192 | 0.0307 | 0.0205 | 1.62 |
| O a | 0.9107 | 0.2406 | 0.5738 | 0.0082 | 0.0136 | 0.0278 | 0.0165 | 1.31 |
| O a | 0.2383 | 0.5363 | 0.2451 | 0.1191 | 0.2171 | 0.7541 | 0.3634 | 28.69 |
| Ca a | 0.7515 | 0.0028 | 0.7521 | 0.0083 | 0.0168 | 0.0208 | 0.0153 | 1.21 |
| Ca a | 0.5732 | 0.7820 | 0.5983 | 0.0074 | 0.0132 | 0.0328 | 0.0178 | 1.41 |
| Ca a | 0.2304 | 0.1366 | 0.6469 | 0.0084 | 0.0103 | 0.0206 | 0.0131 | 1.04 |
| Ca a | 0.6873 | 0.1550 | 0.4814 | 0.0119 | 0.0139 | 0.0230 | 0.0162 | 1.28 |
| Ca a | 0.4227 | 0.3427 | 0.8113 | 0.0079 | 0.0128 | 0.0304 | 0.0171 | 1.35 |
| Ca a | 0.9926 | 0.5628 | 0.7030 | 0.0108 | 0.0159 | 0.0215 | 0.0161 | 1.27 |
| Ca a | 0.1329 | 0.4798 | 0.5108 | 0.0100 | 0.0130 | 0.0228 | 0.0152 | 1.20 |
| Ca a | 0.7992 | 0.6621 | 0.9036 | 0.0109 | 0.0145 | 0.0406 | 0.0220 | 1.74 |
| Ca a | 0.3215 | 0.9630 | 0.9281 | 0.0131 | 0.0161 | 0.0331 | 0.0208 | 1.64 |
| Ge a | 0.3129 | 0.7845 | 0.7832 | 0.0075 | 0.0102 | 0.0311 | 0.0163 | 1.28 |
| Ge a | 0.6663 | 0.3479 | 0.6115 | 0.0067 | 0.0085 | 0.0198 | 0.0117 | 0.92 |
| Ge a | 0.0966 | 0.8721 | 0.5621 | 0.0070 | 0.0081 | 0.0264 | 0.0138 | 1.09 |
| Ge a | 0.9001 | 0.2492 | 0.8450 | 0.0073 | 0.0107 | 0.0192 | 0.0124 | 0.98 |
| Kr a | 0.2932 | 0.4703 | 0.9953 | 0.0434 | 0.0926 | 0.1809 | 0.1057 | 8.34 |
| Kr a | 0.2546 | 0.0402 | 0.1070 | 0.0742 | 0.1153 | 0.2066 | 0.1321 | 10.43 |
| Kr a | 0.7427 | 0.7639 | 0.2162 | 0.1055 | 0.1680 | 0.3439 | 0.2058 | 16.25 |
| Kr a | 0.7345 | 0.3467 | 0.1274 | 0.1255 | 0.1688 | 0.9168 | 0.4037 | 31.87 |
| Kr a | 0.2019 | 0.9784 | 0.3252 | 0.0924 | 0.2072 | 0.2473 | 0.1823 | 14.39 |

| T (K) | Mean U of O | Mean U of Ca | Mean U of Ge | Mean U of Kr |
| --- | --- | --- | --- | --- |
| 0 | 0.0075 | 0.0026 | 0.0015 | 0.0079 |
| 100 | 0.0264 | 0.0064 | 0.0049 | 0.0691 |
| 200 | 0.0502 | 0.0116 | 0.0092 | 0.1374 |
| 300 | 0.0744 | 0.0171 | 0.0135 | 0.2059 |
| 400 | 0.0988 | 0.0226 | 0.0180 | 0.2744 |
| 600 | 0.1477 | 0.0336 | 0.0268 | 0.4116 |
| 900 | 0.2212 | 0.0503 | 0.0402 | 0.6173 |

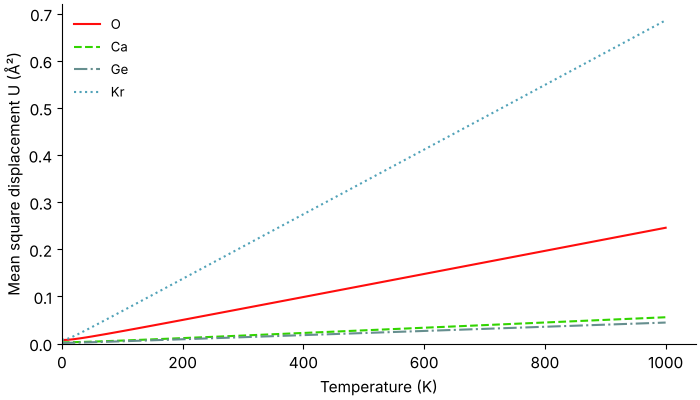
The harmonic mean square displacement along one direction in S3, averaged over directions and over each element's atoms. What remains at 0 K is zero-point motion.

#### The strongest X-ray line, worked through

For 0 0 1, d = 17.0922 Å, so 2θ = 5.17° and sin θ/λ = 0.0293 per Å. Each element's sum is over its atoms in the calculated cell of 45, and holds their phases and thermal factors.

| Element | f (electrons) | Sum, real part | Imaginary part |
| --- | --- | --- | --- |
| O | 7.93 | −4.697 | −4.709 |
| Ca | 19.66 | −1.588 | −5.209 |
| Ge | 31.73 | −0.919 | −2.826 |
| Kr | 35.75 | 2.209 | 3.145 |

Adding f times each sum gives |F| = 118.5 electrons. The line's strength is |F|² times the number of equivalent reflections, 2, times the Lorentz and polarisation factor (1 + cos²2θ)/(sin²θ·cos θ) = 981.7. Neutrons have the same form without the factor 1 + cos²2θ.

#### Lines

From 2θ = 3.1° to 70°, 115 distinct reflections reach 1% of the strongest for X-rays or for neutrons. Reflections that overlap are listed apart.

| h k l | d (Å) | 2θ (°) | Equivalents | X-ray F (electrons) | X-ray strength (strongest = 100) | Neutron F (fm) | Neutron strength (strongest = 100) |
| --- | --- | --- | --- | --- | --- | --- | --- |
| 0 0 1 | 17.0922 | 5.17 | 2 | 118.5 | 100.0 | 56.2 | 100.0 |
| 0 0 2 | 8.5461 | 10.34 | 2 | 33.3 | 2.0 | 6.8 | 0.4 |
| 0 1 0 | 8.1188 | 10.89 | 2 | 27.4 | 1.2 | 2.3 | 0.0 |
| 0 1 1 | 7.9788 | 11.08 | 2 | 8.9 | 0.1 | 23.1 | 3.7 |
| 0 0 3 | 5.6974 | 15.54 | 2 | 61.3 | 2.9 | 17.5 | 1.1 |
| 0 1 −2 | 5.3734 | 16.48 | 2 | 27.5 | 0.5 | 18.0 | 1.0 |
| 0 1 3 | 5.1764 | 17.12 | 2 | 44.1 | 1.2 | 12.3 | 0.4 |
| 1 1 1 | 4.7951 | 18.49 | 2 | 60.4 | 2.0 | 23.6 | 1.4 |
| 1 −1 0 | 4.6885 | 18.91 | 2 | 64.1 | 2.1 | 15.3 | 0.6 |
| 1 1 0 | 4.6716 | 18.98 | 2 | 65.6 | 2.2 | 19.6 | 0.9 |
| −1 1 1 | 4.5224 | 19.61 | 2 | 100.2 | 4.8 | 31.1 | 2.2 |
| 1 0 3 | 4.3562 | 20.37 | 2 | 56.4 | 1.4 | 10.4 | 0.2 |
| 0 0 4 | 4.2731 | 20.77 | 2 | 87.6 | 3.3 | 33.0 | 2.2 |
| 1 1 −1 | 4.2642 | 20.81 | 2 | 61.4 | 1.6 | 26.4 | 1.4 |
| 0 2 1 | 4.1403 | 21.44 | 2 | 77.2 | 2.4 | 27.9 | 1.5 |
| 0 1 4 | 4.1382 | 21.46 | 2 | 53.7 | 1.1 | 19.9 | 0.7 |
| −1 1 2 | 4.1119 | 21.59 | 2 | 94.6 | 3.5 | 48.3 | 4.3 |
| 1 −1 2 | 4.1091 | 21.61 | 2 | 61.7 | 1.5 | 17.8 | 0.6 |
| 0 2 0 | 4.0594 | 21.88 | 2 | 90.8 | 3.1 | 47.5 | 4.1 |
| 0 2 2 | 3.9894 | 22.27 | 2 | 83.4 | 2.6 | 21.5 | 0.8 |
| 1 0 −3 | 3.7827 | 23.50 | 2 | 66.6 | 1.5 | 13.8 | 0.3 |
| 1 1 −2 | 3.7525 | 23.69 | 2 | 30.5 | 0.3 | 26.1 | 1.1 |
| 1 0 4 | 3.6813 | 24.16 | 2 | 76.2 | 1.8 | 25.2 | 1.0 |
| 0 2 3 | 3.6717 | 24.22 | 2 | 62.4 | 1.2 | 7.0 | 0.1 |
| −1 1 3 | 3.6217 | 24.56 | 2 | 83.2 | 2.1 | 25.6 | 1.0 |
| 1 −1 3 | 3.6188 | 24.58 | 2 | 90.3 | 2.4 | 36.8 | 2.0 |
| 1 1 4 | 3.5902 | 24.78 | 2 | 75.0 | 1.7 | 18.7 | 0.5 |
| 0 1 −4 | 3.5032 | 25.40 | 2 | 116.2 | 3.8 | 41.5 | 2.3 |
| 0 0 5 | 3.4184 | 26.05 | 2 | 53.9 | 0.8 | 28.3 | 1.0 |
| 1 2 1 | 3.4044 | 26.15 | 2 | 102.3 | 2.7 | 41.3 | 2.2 |
| 0 1 5 | 3.4037 | 26.16 | 2 | 155.1 | 6.3 | 58.3 | 4.4 |
| 1 2 2 | 3.3726 | 26.41 | 2 | 43.5 | 0.5 | 32.0 | 1.3 |
| 1 −2 0 | 3.3179 | 26.85 | 2 | 105.0 | 2.7 | 42.1 | 2.2 |
| 1 2 0 | 3.3059 | 26.95 | 2 | 121.5 | 3.6 | 21.4 | 0.6 |
| 0 2 4 | 3.2904 | 27.08 | 2 | 134.1 | 4.4 | 45.5 | 2.5 |
| 1 0 −4 | 3.2155 | 27.72 | 2 | 73.0 | 1.2 | 27.9 | 0.9 |
| 1 −2 1 | 3.2080 | 27.79 | 2 | 173.3 | 6.9 | 59.0 | 4.0 |
| −1 1 4 | 3.1595 | 28.22 | 2 | 111.0 | 2.8 | 39.8 | 1.8 |
| 1 −1 4 | 3.1569 | 28.25 | 2 | 142.0 | 4.5 | 54.7 | 3.3 |
| 1 0 5 | 3.1352 | 28.45 | 2 | 35.4 | 0.3 | 33.1 | 1.2 |
| 1 1 5 | 3.1214 | 28.57 | 2 | 87.9 | 1.7 | 19.6 | 0.4 |
| 1 2 −1 | 3.1075 | 28.70 | 2 | 72.4 | 1.1 | 16.2 | 0.3 |
| 0 2 −3 | 3.0316 | 29.44 | 2 | 108.5 | 2.4 | 13.5 | 0.2 |
| 1 −2 2 | 3.0104 | 29.65 | 2 | 196.6 | 7.8 | 51.5 | 2.7 |
| 1 2 4 | 2.9919 | 29.84 | 2 | 79.4 | 1.3 | 3.4 | 0.0 |
| 0 1 −5 | 2.9466 | 30.31 | 2 | 34.0 | 0.2 | 50.8 | 2.5 |
| 0 2 5 | 2.9185 | 30.61 | 2 | 211.8 | 8.4 | 53.9 | 2.8 |
| 2 0 1 | 2.8912 | 30.90 | 2 | 181.5 | 6.1 | 51.4 | 2.5 |
| 2 0 0 | 2.8637 | 31.21 | 2 | 116.1 | 2.4 | 18.6 | 0.3 |
| 1 1 −4 | 2.8445 | 31.42 | 2 | 268.1 | 12.8 | 112.2 | 11.4 |
| 1 −2 3 | 2.7696 | 32.30 | 2 | 104.0 | 1.8 | 25.8 | 0.6 |
| 1 0 −5 | 2.7694 | 32.30 | 2 | 122.8 | 2.5 | 39.9 | 1.4 |
| −1 1 5 | 2.7633 | 32.37 | 2 | 103.0 | 1.8 | 40.9 | 1.4 |
| 1 −1 5 | 2.7611 | 32.40 | 2 | 86.3 | 1.2 | 28.6 | 0.7 |
| 0 3 1 | 2.7597 | 32.42 | 2 | 63.4 | 0.7 | 64.7 | 3.6 |
| 2 1 2 | 2.7328 | 32.74 | 2 | 141.9 | 3.3 | 36.5 | 1.1 |
| 1 1 6 | 2.7263 | 32.82 | 2 | 152.3 | 3.7 | 74.8 | 4.7 |
| 2 0 3 | 2.7161 | 32.95 | 2 | 79.0 | 1.0 | 46.8 | 1.8 |
| 1 0 6 | 2.7065 | 33.07 | 2 | 86.9 | 1.2 | 12.8 | 0.1 |
| 2 1 3 | 2.6500 | 33.80 | 2 | 110.2 | 1.8 | 50.5 | 2.0 |
| 2 0 −2 | 2.6074 | 34.37 | 2 | 95.2 | 1.3 | 13.7 | 0.1 |
| 1 2 −3 | 2.5975 | 34.50 | 2 | 100.9 | 1.5 | 46.5 | 1.6 |
| 0 2 6 | 2.5882 | 34.63 | 2 | 22.2 | 0.1 | 37.3 | 1.1 |
| 0 1 −6 | 2.5342 | 35.39 | 2 | 88.6 | 1.1 | 20.2 | 0.3 |
| 0 3 4 | 2.5264 | 35.50 | 2 | 86.6 | 1.0 | 22.9 | 0.4 |
| 2 1 4 | 2.5178 | 35.63 | 2 | 114.8 | 1.8 | 45.4 | 1.5 |
| 1 3 1 | 2.5046 | 35.82 | 2 | 126.9 | 2.2 | 19.4 | 0.3 |
| 1 −3 0 | 2.4505 | 36.64 | 2 | 63.8 | 0.5 | 52.6 | 1.9 |
| 1 3 0 | 2.4433 | 36.75 | 2 | 120.7 | 1.8 | 34.4 | 0.8 |
| 0 0 7 | 2.4417 | 36.78 | 2 | 22.7 | 0.1 | 40.9 | 1.1 |
| 0 2 −5 | 2.3897 | 37.61 | 2 | 73.7 | 0.7 | 39.6 | 1.0 |
| 2 2 1 | 2.3891 | 37.62 | 2 | 85.7 | 0.9 | 59.9 | 2.3 |
| 1 0 7 | 2.3692 | 37.95 | 2 | 127.2 | 1.9 | 45.1 | 1.3 |
| 2 2 3 | 2.3598 | 38.10 | 2 | 98.6 | 1.1 | 27.6 | 0.5 |
| 2 1 5 | 2.3575 | 38.14 | 2 | 131.3 | 2.0 | 79.2 | 4.0 |
| −1 3 3 | 2.3573 | 38.15 | 2 | 108.7 | 1.4 | 45.2 | 1.3 |
| 2 −1 4 | 2.3559 | 38.17 | 2 | 101.1 | 1.2 | 60.4 | 2.3 |
| 1 3 −1 | 2.3411 | 38.42 | 2 | 128.6 | 1.9 | 59.3 | 2.2 |
| 2 2 0 | 2.3358 | 38.51 | 2 | 68.0 | 0.5 | 78.0 | 3.8 |
| 0 2 7 | 2.3063 | 39.02 | 2 | 65.6 | 0.5 | 56.1 | 1.9 |
| −1 2 6 | 2.2551 | 39.95 | 2 | 98.9 | 1.0 | 42.8 | 1.1 |
| −1 3 4 | 2.2466 | 40.10 | 2 | 79.7 | 0.7 | 50.9 | 1.5 |
| 1 3 −2 | 2.2127 | 40.75 | 2 | 55.3 | 0.3 | 42.8 | 1.0 |
| 2 −1 5 | 2.1919 | 41.15 | 2 | 22.0 | 0.0 | 52.2 | 1.5 |
| −2 2 3 | 2.1685 | 41.61 | 2 | 115.8 | 1.3 | 41.6 | 0.9 |
| 2 2 −2 | 2.1321 | 42.36 | 2 | 122.7 | 1.4 | 42.0 | 0.9 |
| 0 4 2 | 2.0702 | 43.69 | 2 | 136.1 | 1.6 | 44.9 | 1.0 |
| −2 2 4 | 2.0560 | 44.01 | 2 | 113.9 | 1.1 | 42.7 | 0.9 |
| 2 3 3 | 2.0117 | 45.03 | 2 | 114.2 | 1.0 | 58.1 | 1.6 |
| 2 3 1 | 2.0060 | 45.16 | 2 | 65.3 | 0.3 | 46.1 | 1.0 |
| 2 3 0 | 1.9632 | 46.20 | 2 | 102.3 | 0.8 | 50.1 | 1.1 |
| −1 1 8 | 1.9448 | 46.67 | 2 | 91.6 | 0.6 | 64.5 | 1.9 |
| −2 3 2 | 1.9413 | 46.76 | 2 | 73.7 | 0.4 | 50.5 | 1.1 |
| 0 3 −5 | 1.9411 | 46.76 | 2 | 96.4 | 0.7 | 74.8 | 2.5 |
| 0 1 9 | 1.9372 | 46.86 | 2 | 117.9 | 1.0 | 46.8 | 1.0 |
| −1 4 2 | 1.9284 | 47.09 | 2 | 127.3 | 1.2 | 75.2 | 2.5 |
| 1 0 −8 | 1.9157 | 47.42 | 2 | 69.0 | 0.3 | 48.4 | 1.0 |
| −1 4 3 | 1.8989 | 47.87 | 2 | 140.6 | 1.4 | 84.6 | 3.1 |
| 2 −1 7 | 1.8745 | 48.53 | 2 | 129.0 | 1.1 | 61.1 | 1.6 |
| 2 1 8 | 1.8648 | 48.80 | 2 | 110.4 | 0.8 | 60.9 | 1.5 |
| 0 3 −6 | 1.7911 | 50.94 | 2 | 126.8 | 1.0 | 70.8 | 1.9 |
| 2 0 −7 | 1.7413 | 52.51 | 2 | 136.0 | 1.0 | 80.9 | 2.4 |
| 1 4 −3 | 1.6954 | 54.05 | 2 | 91.8 | 0.4 | 58.9 | 1.2 |
| 2 1 −7 | 1.6541 | 55.51 | 2 | 108.8 | 0.6 | 71.1 | 1.7 |
| 3 2 6 | 1.6372 | 56.13 | 2 | 95.4 | 0.4 | 70.2 | 1.6 |
| −2 4 3 | 1.6292 | 56.43 | 2 | 114.0 | 0.6 | 60.7 | 1.2 |
| 3 −2 4 | 1.6275 | 56.50 | 2 | 114.1 | 0.6 | 59.6 | 1.2 |
| 0 4 −5 | 1.6095 | 57.19 | 2 | 73.5 | 0.3 | 56.2 | 1.0 |
| 1 5 1 | 1.5877 | 58.05 | 2 | 110.1 | 0.5 | 68.9 | 1.5 |
| 1 −1 11 | 1.4746 | 62.98 | 2 | 90.2 | 0.3 | 71.1 | 1.4 |
| 1 0 12 | 1.4300 | 65.19 | 2 | 58.6 | 0.1 | 72.6 | 1.4 |
| −2 4 7 | 1.4280 | 65.29 | 2 | 87.1 | 0.3 | 69.0 | 1.2 |
| 4 −1 3 | 1.4039 | 66.55 | 2 | 73.8 | 0.2 | 72.7 | 1.3 |
| 4 1 5 | 1.3902 | 67.30 | 2 | 101.2 | 0.3 | 67.4 | 1.1 |
| 1 6 3 | 1.3510 | 69.52 | 2 | 76.6 | 0.2 | 75.5 | 1.4 |

### Limits

As a test, six supercells were drawn from the harmonic phonons' own distribution of displacements, with zero-point motion. This is the rms force that the harmonic constants miss in them, as a share of the whole, at the first of 100, 300 and 600 K where it passes 40%. The test's supercell is smaller than the phonons', and has harmonic constants of its own. A large share need not shift an element's mean frequency much.

| T (K) | All atoms of S3 | O | Ca | Ge | Kr |
| --- | --- | --- | --- | --- | --- |
| 100 | 75% | 80% | 23% | 20% | 60% |

Texture, absorption, anomalous scattering and diffuse scattering are left out. The peaks' angles have no error bar, since the learned potential's relaxed structure is too far from DFT's for their lines to be compared. No thermal expansion could be calculated for S3, so its cell is the static one, and a warm sample's lines would shift. The neutron pattern is the nuclei's alone, with no magnetic lines. For these phonons DFT's structure of S3 was relaxed afresh in the learned potential, which changed it by 4.8% in volume and up to 0.69 Å in an atom's place. Only the thermal motion and expansion come from the result, which can differ from the search's structure too. With the force constants interpolated between the supercell's own wave vectors, S3 has imaginary modes down to 0.25i THz, which are left out of any sum that meets them. At q = (−1/2, 1/2, −1) in the conventional cell's reciprocal axes, interpolation gives 0.25i THz, and a supercell that holds that wave vector gives 0.25i THz. So the potential has a weak instability there, and values that hang on the lowest modes are unsure. In S3 75% of the rms force at 100 K isn't harmonic, so its values at that temperature and above are rough. No separate long-range electric term is added to the phonons, so the splitting of longitudinal from transverse optical modes is missing at Γ and rough near it.

## Local structure and the atoms' vibrations of polymorph S3

The phonons here are calculated in the learned interatomic potential that was used for the structure search.

Total scattering and X-ray absorption fine structure see distances between atoms, blurred by vibration. Neighbours tend to move together, so the blur is less than their separate motions would give. For two atoms joined by the unit vector d, the mean square relative displacement is σ² = d·U₁·d + d·U₂·d − 2⟨(d·u₁)(d·u₂)⟩, where U is an atom's own mean square displacement and the last term is summed over all the phonons with their phases.

### Polymorph S3

The phonons are the learned potential's, from a supercell of 2115 atoms and a mesh of 12×8×4 wave vectors. Distances are those of its static structure, with no thermal expansion.

#### Near contacts

Each row is a set of contacts that symmetry makes equal, in the first shell of its two elements. Two elements are listed if their shortest distance is within 1.25 times the larger of their nearest-neighbour distances. A shell ends at the widest gap in their distances that begins within 1.35 times the shortest. σ² is in Å². The last column is the share of the two atoms' separate motion at 300 K that their moving together removes.

| Pair | Length (Å) | In the primitive cell | σ² at 20 K | σ² at 100 K | σ² at 200 K | σ² at 300 K | σ² at 450 K | σ² at 600 K | Correlation |
| --- | --- | --- | --- | --- | --- | --- | --- | --- | --- |
| O–O | 1.204 | 1 | 0.0013 | 0.0013 | 0.0013 | 0.0013 | 0.0013 | 0.0014 | 100% |
| O–O | 1.205 | 1 | 0.0013 | 0.0013 | 0.0013 | 0.0013 | 0.0013 | 0.0014 | 99% |
| O–O | 1.207 | 1 | 0.0013 | 0.0013 | 0.0013 | 0.0013 | 0.0013 | 0.0014 | 100% |
| O–O | 1.344 | 1 | 0.0023 | 0.0023 | 0.0024 | 0.0025 | 0.0028 | 0.0032 | 95% |
| O–O | 1.346 | 1 | 0.0023 | 0.0024 | 0.0024 | 0.0025 | 0.0028 | 0.0033 | 97% |
| O–O | 1.351 | 1 | 0.0019 | 0.0019 | 0.0019 | 0.0019 | 0.0020 | 0.0021 | 98% |
| Ca–O | 2.190 | 1 | 0.0029 | 0.0031 | 0.0035 | 0.0042 | 0.0055 | 0.0069 | 76% |
| Ca–O | 2.208 | 1 | 0.0033 | 0.0035 | 0.0043 | 0.0054 | 0.0073 | 0.0093 | 79% |
| Ca–O | 2.222 | 1 | 0.0033 | 0.0034 | 0.0039 | 0.0047 | 0.0061 | 0.0077 | 82% |
| Ca–O | 2.233 | 1 | 0.0034 | 0.0036 | 0.0043 | 0.0054 | 0.0072 | 0.0092 | 90% |
| Ca–O | 2.246 | 1 | 0.0040 | 0.0050 | 0.0067 | 0.0089 | 0.0125 | 0.0162 | 87% |
| Ca–O | 2.259 | 1 | 0.0035 | 0.0038 | 0.0046 | 0.0058 | 0.0078 | 0.0100 | 69% |
| Ca–O | 2.261 | 1 | 0.0038 | 0.0040 | 0.0048 | 0.0060 | 0.0082 | 0.0105 | 81% |
| Ca–O | 2.261 | 1 | 0.0035 | 0.0038 | 0.0046 | 0.0057 | 0.0077 | 0.0099 | 78% |
| Ca–O | 2.262 | 1 | 0.0035 | 0.0037 | 0.0046 | 0.0057 | 0.0077 | 0.0099 | 81% |
| Ca–O | 2.264 | 1 | 0.0036 | 0.0038 | 0.0045 | 0.0056 | 0.0075 | 0.0096 | 82% |
| Ca–O | 2.269 | 1 | 0.0039 | 0.0041 | 0.0049 | 0.0062 | 0.0085 | 0.0108 | 78% |
| Ca–O | 2.285 | 1 | 0.0039 | 0.0041 | 0.0049 | 0.0062 | 0.0084 | 0.0108 | 84% |
| Ca–O | 2.302 | 1 | 0.0039 | 0.0043 | 0.0055 | 0.0071 | 0.0099 | 0.0127 | 68% |
| Ca–O | 2.304 | 1 | 0.0042 | 0.0053 | 0.0073 | 0.0097 | 0.0137 | 0.0179 | 73% |
| Ca–O | 2.309 | 1 | 0.0040 | 0.0043 | 0.0054 | 0.0069 | 0.0095 | 0.0123 | 85% |
| Ca–O | 2.323 | 1 | 0.0042 | 0.0044 | 0.0053 | 0.0067 | 0.0092 | 0.0118 | 80% |
| Ca–O | 2.329 | 1 | 0.0041 | 0.0050 | 0.0072 | 0.0097 | 0.0137 | 0.0179 | 62% |
| Ca–O | 2.330 | 1 | 0.0044 | 0.0047 | 0.0059 | 0.0076 | 0.0104 | 0.0135 | 84% |
| Ca–O | 2.334 | 1 | 0.0044 | 0.0051 | 0.0068 | 0.0089 | 0.0125 | 0.0162 | 67% |
| Ca–O | 2.356 | 1 | 0.0043 | 0.0047 | 0.0059 | 0.0076 | 0.0105 | 0.0135 | 66% |
| Ca–O | 2.357 | 1 | 0.0043 | 0.0046 | 0.0058 | 0.0075 | 0.0104 | 0.0134 | 69% |
| Ca–O | 2.360 | 1 | 0.0039 | 0.0046 | 0.0063 | 0.0083 | 0.0116 | 0.0151 | 70% |
| Ca–O | 2.367 | 1 | 0.0040 | 0.0045 | 0.0060 | 0.0079 | 0.0110 | 0.0143 | 74% |
| Ca–O | 2.371 | 1 | 0.0046 | 0.0050 | 0.0064 | 0.0082 | 0.0115 | 0.0148 | 73% |
| Ca–O | 2.377 | 1 | 0.0046 | 0.0052 | 0.0068 | 0.0090 | 0.0125 | 0.0163 | 61% |
| Ca–O | 2.382 | 1 | 0.0051 | 0.0057 | 0.0076 | 0.0101 | 0.0143 | 0.0186 | 68% |
| Ca–O | 2.395 | 1 | 0.0048 | 0.0052 | 0.0068 | 0.0089 | 0.0124 | 0.0160 | 70% |
| Ca–O | 2.397 | 1 | 0.0050 | 0.0056 | 0.0076 | 0.0102 | 0.0143 | 0.0187 | 73% |
| Ca–O | 2.399 | 1 | 0.0050 | 0.0054 | 0.0069 | 0.0091 | 0.0127 | 0.0165 | 73% |
| Ca–O | 2.410 | 1 | 0.0052 | 0.0056 | 0.0072 | 0.0096 | 0.0134 | 0.0174 | 73% |
| Ca–O | 2.418 | 1 | 0.0053 | 0.0059 | 0.0080 | 0.0107 | 0.0152 | 0.0198 | 68% |
| Ca–O | 2.419 | 1 | 0.0047 | 0.0065 | 0.0100 | 0.0138 | 0.0199 | 0.0261 | 45% |
| Ca–O | 2.423 | 1 | 0.0053 | 0.0067 | 0.0097 | 0.0132 | 0.0189 | 0.0248 | 51% |
| Ca–O | 2.427 | 1 | 0.0046 | 0.0052 | 0.0070 | 0.0093 | 0.0130 | 0.0169 | 64% |
| Ca–O | 2.431 | 1 | 0.0055 | 0.0073 | 0.0108 | 0.0149 | 0.0215 | 0.0282 | 59% |
| Ca–O | 2.441 | 1 | 0.0058 | 0.0064 | 0.0087 | 0.0116 | 0.0165 | 0.0216 | 71% |
| Ca–O | 2.445 | 1 | 0.0054 | 0.0062 | 0.0084 | 0.0113 | 0.0160 | 0.0209 | 70% |
| Ca–O | 2.470 | 1 | 0.0060 | 0.0086 | 0.0135 | 0.0190 | 0.0276 | 0.0363 | 47% |
| Ca–O | 2.473 | 1 | 0.0055 | 0.0062 | 0.0086 | 0.0116 | 0.0164 | 0.0215 | 83% |
| Ca–O | 2.478 | 1 | 0.0062 | 0.0077 | 0.0113 | 0.0156 | 0.0225 | 0.0296 | 59% |
| Ca–O | 2.486 | 1 | 0.0063 | 0.0073 | 0.0105 | 0.0144 | 0.0207 | 0.0272 | 54% |
| Ca–O | 2.486 | 1 | 0.0070 | 0.0082 | 0.0121 | 0.0168 | 0.0243 | 0.0319 | 60% |
| Ca–O | 2.509 | 1 | 0.0078 | 0.0093 | 0.0141 | 0.0197 | 0.0286 | 0.0377 | 55% |
| Ca–O | 2.512 | 1 | 0.0060 | 0.0070 | 0.0102 | 0.0140 | 0.0201 | 0.0263 | 63% |
| Ca–O | 2.524 | 1 | 0.0068 | 0.0084 | 0.0126 | 0.0175 | 0.0253 | 0.0333 | 62% |
| Ca–O | 2.527 | 1 | 0.0066 | 0.0088 | 0.0138 | 0.0195 | 0.0283 | 0.0373 | 62% |
| Ca–O | 2.532 | 1 | 0.0070 | 0.0091 | 0.0140 | 0.0196 | 0.0285 | 0.0376 | 38% |
| Ca–O | 2.554 | 1 | 0.0065 | 0.0079 | 0.0118 | 0.0164 | 0.0237 | 0.0311 | 61% |
| Ca–O | 2.557 | 1 | 0.0071 | 0.0089 | 0.0136 | 0.0190 | 0.0276 | 0.0364 | 62% |
| Ca–O | 2.610 | 1 | 0.0072 | 0.0093 | 0.0144 | 0.0203 | 0.0295 | 0.0389 | 39% |
| Ca–O | 2.649 | 1 | 0.0096 | 0.0160 | 0.0275 | 0.0399 | 0.0589 | 0.0781 | 14% |
| Ca–O | 2.722 | 1 | 0.0087 | 0.0132 | 0.0221 | 0.0318 | 0.0468 | 0.0619 | 7% |
| Ca–O | 2.731 | 1 | 0.0078 | 0.0100 | 0.0157 | 0.0222 | 0.0323 | 0.0426 | 17% |
| Ca–O | 2.731 | 1 | 0.0102 | 0.0160 | 0.0277 | 0.0403 | 0.0595 | 0.0789 | 49% |
| Ca–O | 2.759 | 1 | 0.0102 | 0.0157 | 0.0270 | 0.0392 | 0.0579 | 0.0768 | 43% |
| Ca–O | 2.825 | 1 | 0.0180 | 0.0496 | 0.0946 | 0.1406 | 0.2099 | 0.2794 | −26% |
| Ca–O | 2.889 | 1 | 0.0103 | 0.0184 | 0.0324 | 0.0473 | 0.0700 | 0.0929 | −13% |
| Ca–O | 2.952 | 1 | 0.0048 | 0.0057 | 0.0082 | 0.0111 | 0.0158 | 0.0207 | 76% |
| Ge–O | 1.724 | 1 | 0.0016 | 0.0016 | 0.0017 | 0.0018 | 0.0020 | 0.0024 | 92% |
| Ge–O | 1.728 | 1 | 0.0016 | 0.0016 | 0.0017 | 0.0018 | 0.0020 | 0.0024 | 88% |
| Ge–O | 1.730 | 1 | 0.0016 | 0.0017 | 0.0017 | 0.0018 | 0.0020 | 0.0024 | 95% |
| Ge–O | 1.732 | 1 | 0.0017 | 0.0017 | 0.0017 | 0.0018 | 0.0020 | 0.0024 | 96% |
| Ge–O | 1.734 | 1 | 0.0017 | 0.0017 | 0.0017 | 0.0018 | 0.0021 | 0.0024 | 93% |
| Ge–O | 1.735 | 1 | 0.0017 | 0.0017 | 0.0017 | 0.0018 | 0.0021 | 0.0024 | 93% |
| Ge–O | 1.748 | 1 | 0.0017 | 0.0018 | 0.0018 | 0.0020 | 0.0023 | 0.0027 | 95% |
| Ge–O | 1.756 | 1 | 0.0018 | 0.0018 | 0.0018 | 0.0019 | 0.0023 | 0.0027 | 90% |
| Ge–O | 1.759 | 1 | 0.0018 | 0.0018 | 0.0019 | 0.0020 | 0.0023 | 0.0028 | 89% |
| Ge–O | 1.760 | 1 | 0.0018 | 0.0018 | 0.0018 | 0.0020 | 0.0023 | 0.0027 | 90% |
| Ge–O | 1.762 | 1 | 0.0018 | 0.0018 | 0.0018 | 0.0020 | 0.0023 | 0.0027 | 92% |
| Ge–O | 1.762 | 1 | 0.0018 | 0.0018 | 0.0018 | 0.0020 | 0.0023 | 0.0027 | 93% |
| Ge–O | 1.772 | 1 | 0.0018 | 0.0019 | 0.0019 | 0.0021 | 0.0025 | 0.0029 | 94% |
| Ge–O | 1.776 | 1 | 0.0019 | 0.0019 | 0.0020 | 0.0021 | 0.0025 | 0.0030 | 88% |
| Ge–O | 1.783 | 1 | 0.0019 | 0.0019 | 0.0020 | 0.0022 | 0.0026 | 0.0031 | 89% |
| Ge–O | 1.791 | 1 | 0.0019 | 0.0020 | 0.0020 | 0.0022 | 0.0026 | 0.0032 | 95% |
| Kr–O | 3.231 | 1 | 0.0105 | 0.0245 | 0.0457 | 0.0675 | 0.1005 | 0.1336 | 60% |
| Kr–O | 3.326 | 1 | 0.0095 | 0.0192 | 0.0350 | 0.0514 | 0.0764 | 0.1015 | 38% |
| Kr–O | 3.343 | 1 | 0.0091 | 0.0221 | 0.0409 | 0.0603 | 0.0897 | 0.1192 | 33% |
| Kr–O | 3.417 | 1 | 0.0175 | 0.0414 | 0.0786 | 0.1166 | 0.1741 | 0.2318 | 67% |
| Kr–O | 3.449 | 1 | 0.0109 | 0.0278 | 0.0522 | 0.0771 | 0.1149 | 0.1529 | 44% |
| Kr–O | 3.470 | 1 | 0.0197 | 0.0500 | 0.0960 | 0.1428 | 0.2134 | 0.2842 | 68% |
| Kr–O | 3.474 | 1 | 0.0191 | 0.0444 | 0.0845 | 0.1255 | 0.1875 | 0.2496 | 64% |
| Kr–O | 3.495 | 1 | 0.0149 | 0.0383 | 0.0726 | 0.1077 | 0.1607 | 0.2139 | 33% |
| Kr–O | 3.578 | 1 | 0.0203 | 0.0628 | 0.1223 | 0.1825 | 0.2731 | 0.3637 | 29% |
| Kr–O | 3.581 | 1 | 0.0120 | 0.0355 | 0.0678 | 0.1007 | 0.1502 | 0.1999 | 22% |
| Kr–O | 3.598 | 1 | 0.0234 | 0.0696 | 0.1354 | 0.2020 | 0.3022 | 0.4026 | 43% |
| Kr–O | 3.604 | 1 | 0.0134 | 0.0373 | 0.0711 | 0.1055 | 0.1574 | 0.2095 | 26% |
| Kr–O | 3.612 | 1 | 0.0169 | 0.0423 | 0.0803 | 0.1192 | 0.1779 | 0.2369 | 29% |
| Kr–O | 3.623 | 1 | 0.0246 | 0.0695 | 0.1345 | 0.2006 | 0.3000 | 0.3996 | 51% |
| Kr–O | 3.626 | 1 | 0.0237 | 0.0706 | 0.1368 | 0.2040 | 0.3052 | 0.4066 | 42% |
| Kr–O | 3.642 | 1 | 0.0100 | 0.0247 | 0.0458 | 0.0676 | 0.1006 | 0.1338 | 26% |
| Kr–O | 3.663 | 1 | 0.0258 | 0.0758 | 0.1476 | 0.2202 | 0.3295 | 0.4389 | 44% |
| Kr–O | 3.681 | 1 | 0.0162 | 0.0559 | 0.1089 | 0.1625 | 0.2430 | 0.3236 | 10% |
| Kr–O | 3.683 | 1 | 0.0253 | 0.0725 | 0.1407 | 0.2098 | 0.3138 | 0.4180 | 32% |
| Kr–O | 3.698 | 1 | 0.0444 | 0.1717 | 0.3398 | 0.5087 | 0.7623 | 1.0160 | 47% |
| Kr–O | 3.699 | 1 | 0.0290 | 0.1079 | 0.2127 | 0.3182 | 0.4766 | 0.6352 | 14% |
| Kr–O | 3.733 | 1 | 0.0146 | 0.0471 | 0.0912 | 0.1359 | 0.2031 | 0.2705 | 22% |
| Kr–O | 3.753 | 1 | 0.0118 | 0.0334 | 0.0635 | 0.0941 | 0.1403 | 0.1867 | 25% |
| Kr–O | 3.771 | 1 | 0.0182 | 0.0609 | 0.1183 | 0.1764 | 0.2638 | 0.3514 | 9% |
| Kr–O | 3.792 | 1 | 0.0391 | 0.1364 | 0.2685 | 0.4016 | 0.6015 | 0.8017 | 22% |
| Kr–O | 3.819 | 1 | 0.0328 | 0.1057 | 0.2071 | 0.3094 | 0.4633 | 0.6174 | 33% |
| Kr–O | 3.827 | 1 | 0.0491 | 0.1904 | 0.3766 | 0.5638 | 0.8449 | 1.1261 | 23% |
| Kr–O | 3.834 | 1 | 0.0589 | 0.2539 | 0.5048 | 0.7563 | 1.1338 | 1.5113 | 16% |
| Ca–Kr | 3.450 | 1 | 0.0095 | 0.0273 | 0.0525 | 0.0782 | 0.1169 | 0.1557 | 25% |
| Ca–Kr | 3.477 | 1 | 0.0110 | 0.0361 | 0.0703 | 0.1048 | 0.1569 | 0.2089 | 8% |
| Ca–Kr | 3.718 | 1 | 0.0103 | 0.0323 | 0.0626 | 0.0932 | 0.1395 | 0.1858 | 19% |
| Ca–Kr | 3.877 | 1 | 0.0149 | 0.0561 | 0.1103 | 0.1649 | 0.2469 | 0.3290 | 7% |
| Ca–Kr | 4.148 | 1 | 0.0114 | 0.0379 | 0.0739 | 0.1102 | 0.1649 | 0.2197 | 13% |
| Ca–Kr | 4.188 | 1 | 0.0084 | 0.0246 | 0.0473 | 0.0704 | 0.1052 | 0.1401 | 8% |
| Kr–Kr | 3.742 | 1 | 0.0090 | 0.0265 | 0.0515 | 0.0769 | 0.1151 | 0.1534 | 58% |
| Kr–Kr | 3.778 | 1 | 0.0106 | 0.0334 | 0.0654 | 0.0977 | 0.1464 | 0.1950 | 74% |
| Kr–Kr | 3.860 | 1 | 0.0131 | 0.0453 | 0.0892 | 0.1333 | 0.1997 | 0.2662 | 60% |
| Kr–Kr | 3.873 | 1 | 0.0153 | 0.0567 | 0.1120 | 0.1677 | 0.2512 | 0.3349 | 61% |
| Kr–Kr | 3.876 | 1 | 0.0113 | 0.0364 | 0.0714 | 0.1067 | 0.1597 | 0.2129 | 45% |
| Kr–Kr | 3.905 | 1 | 0.0175 | 0.0674 | 0.1333 | 0.1995 | 0.2990 | 0.3986 | 51% |
| Kr–Kr | 3.922 | 1 | 0.0142 | 0.0506 | 0.0999 | 0.1494 | 0.2238 | 0.2983 | 52% |
| Kr–Kr | 4.023 | 1 | 0.0236 | 0.0971 | 0.1928 | 0.2887 | 0.4328 | 0.5770 | 47% |
| Kr–Kr | 4.028 | 1 | 0.0270 | 0.1136 | 0.2258 | 0.3382 | 0.5071 | 0.6760 | 60% |
| Kr–Kr | 4.038 | 1 | 0.0192 | 0.0751 | 0.1487 | 0.2226 | 0.3337 | 0.4448 | 36% |
| Kr–Kr | 4.221 | 1 | 0.0302 | 0.1294 | 0.2574 | 0.3857 | 0.5783 | 0.7710 | 14% |

Where a shell is narrow, a measurement sees its thermal σ² and the static variance of its lengths added together. By kind, and split at any gap of over 0.2 Å, these are:

| Pair | Contacts in the primitive cell | Mean length (Å) | Static variance (Å²) | Thermal σ² at 20 K (Å²) | At 300 K | Range of lengths (Å) | Range of σ² at 300 K |
| --- | --- | --- | --- | --- | --- | --- | --- |
| O–O | 6 | 1.276 | 0.0050 | 0.0017 | 0.0018 | 1.204 to 1.351 | 0.0013 to 0.0025 |
| Ca–O | 58 | 2.437 | 0.0295 | 0.0056 | 0.0156 | 2.190 to 2.952 | 0.0042 to 0.1406 |
| Ge–O | 16 | 1.753 | 0.0004 | 0.0018 | 0.0020 | 1.724 to 1.791 | 0.0018 to 0.0022 |
| Kr–O | 28 | 3.608 | 0.0242 | 0.0222 | 0.2067 | 3.231 to 3.834 | 0.0514 to 0.7563 |
| Ca–Kr from 3.45 Å | 2 | 3.463 | 0.0002 | 0.0102 | 0.0915 | 3.450 to 3.477 | 0.0782 to 0.1048 |
| Ca–Kr from 3.72 Å | 2 | 3.797 | 0.0063 | 0.0126 | 0.1291 | 3.718 to 3.877 | 0.0932 to 0.1649 |
| Ca–Kr from 4.15 Å | 2 | 4.168 | 0.0004 | 0.0099 | 0.0903 | 4.148 to 4.188 | 0.0704 to 0.1102 |
| Kr–Kr | 11 | 3.933 | 0.0168 | 0.0173 | 0.1970 | 3.742 to 4.221 | 0.0769 to 0.3857 |

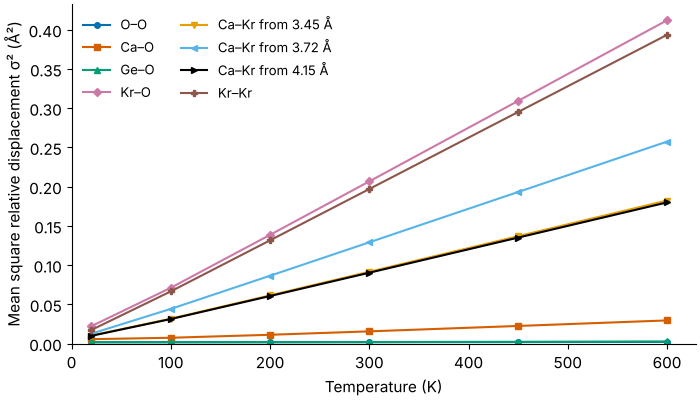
The mean σ² of each kind of near contact in S3. A stiff bond has a small value that rises slowly.

#### Pair distribution

Every pair within 13.5 Å adds a Gaussian of variance σ² at its distance. With ρᵢⱼ(r) the pairs of two elements per Å and per atom, each counted from both of its atoms, ρ the atoms per Å³ and w an element's weight, G(r) = Σ wᵢ·wⱼ·ρᵢⱼ(r)/(⟨w⟩²·r) − 4πr·ρ. Here ρ = 1/19.085. For X-rays w is taken as the atomic number, and for neutrons it is the natural element's scattering length in pymatgen's table. At 300 K, in 1/Å²:

| r (Å) | X-rays | neutrons |
| --- | --- | --- |
| 1.20 | −0.47 | 0.34 |
| 1.30 | −0.71 | −0.33 |
| 1.40 | −0.81 | −0.52 |
| 1.50 | −0.98 | −0.98 |
| 1.60 | −1.03 | −1.03 |
| 1.70 | 0.92 | 1.44 |
| 1.80 | 0.90 | 1.43 |
| 1.90 | −1.20 | −1.18 |
| 2.00 | −1.29 | −1.29 |
| 2.10 | −1.16 | −1.11 |
| 2.20 | −0.36 | −0.10 |
| 2.30 | 0.24 | 0.55 |
| 2.40 | 0.04 | 0.32 |
| 2.50 | −0.53 | −0.31 |
| 2.60 | −0.99 | −0.73 |
| 2.70 | −1.08 | −0.36 |
| 2.80 | −0.99 | 0.12 |
| 2.90 | −0.44 | 0.44 |
| 3.00 | 0.59 | 0.82 |
| 3.10 | 0.65 | 0.55 |
| 3.20 | 0.28 | 0.36 |
| 3.30 | 0.33 | 0.36 |
| 3.40 | 0.69 | 0.37 |
| 3.50 | 1.01 | 0.37 |
| 3.60 | 1.23 | 0.36 |
| 3.70 | 1.23 | 0.34 |
| 3.80 | 0.94 | 0.29 |
| 3.90 | 0.62 | 0.31 |
| 4.00 | 0.68 | 0.50 |
| 4.10 | 0.71 | 0.61 |
| 4.20 | 0.58 | 0.55 |
| 4.30 | 0.40 | 0.44 |
| 4.40 | 0.30 | 0.46 |
| 4.50 | 0.22 | 0.50 |
| 4.60 | 0.04 | 0.31 |
| 4.70 | −0.04 | 0.08 |
| 4.80 | −0.06 | −0.01 |
| 4.90 | −0.22 | −0.08 |
| 5.00 | −0.59 | −0.21 |
| 5.10 | −0.96 | −0.42 |
| 5.20 | −1.00 | −0.52 |
| 5.30 | −0.67 | −0.34 |
| 5.40 | −0.14 | 0.09 |
| 5.50 | 0.31 | 0.53 |
| 5.60 | 0.44 | 0.75 |
| 5.70 | 0.65 | 0.92 |
| 5.80 | 0.76 | 0.91 |
| 5.90 | 0.40 | 0.51 |
| 6.00 | 0.15 | 0.16 |
| 6.10 | −0.09 | −0.09 |
| 6.20 | −0.22 | −0.20 |
| 6.30 | 0.03 | −0.11 |
| 6.40 | 0.42 | 0.06 |
| 6.50 | 0.57 | 0.19 |
| 6.60 | 0.52 | 0.25 |
| 6.70 | 0.39 | 0.19 |
| 6.80 | 0.29 | 0.11 |
| 6.90 | 0.26 | 0.10 |
| 7.00 | 0.20 | 0.08 |
| 7.10 | 0.12 | 0.06 |
| 7.20 | 0.07 | 0.08 |
| 7.30 | 0.12 | 0.13 |
| 7.40 | 0.23 | 0.21 |
| 7.50 | 0.20 | 0.23 |
| 7.60 | −0.04 | 0.09 |
| 7.70 | −0.27 | −0.07 |
| 7.80 | −0.35 | −0.15 |
| 7.90 | −0.36 | −0.19 |
| 8.00 | −0.31 | −0.18 |

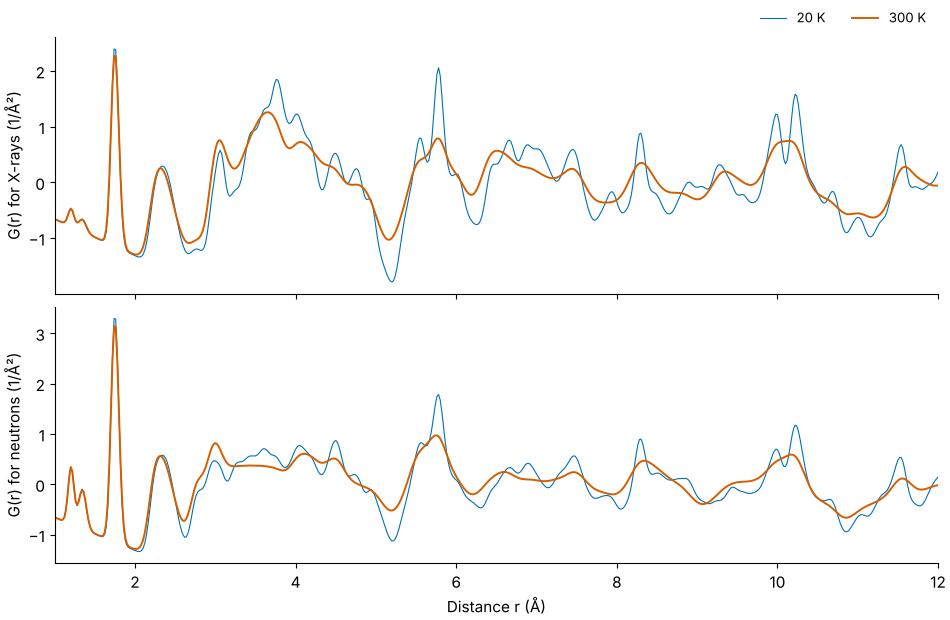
The reduced pair distribution function of S3 at 20 and 300 K, weighted for X-rays and for neutrons. The peaks' widths come from harmonic vibration alone, with no instrument's blur.

#### Kinetic energies and isotopes

An atom's kinetic energy K is half of its share of every mode's energy, and its mean force constant is its mass times its mean square angular frequency. K exceeds the classical 3kT/2 by an amount that, when hot, goes as the force constant over the mass, so among one element's sites the stiffest draws the heavy isotopes most. Modes too soft to count elsewhere are given their classical energy here. For a nominal isotope one unit heavier than the element's mean mass m, whether or not it has one, ln β = (K/kT − 3/2)/(m + 1), to first order in the mass. For the first site below at 300 K that is (60.232/25.852 − 1.5)/(16.00 + 1) = 48.82×10⁻³. Between two phases at equilibrium the difference of their 1000 ln β is the vibrational part of the fractionation, per thousand. In the heaviest elements the nucleus's size matters more.

| Element | Atoms | Nearest neighbour (Å) | K at 20 K (meV) | K at 300 K | K at 600 K | Force constant (N/m) | 1000 ln β at 300 K | At 600 K |
| --- | --- | --- | --- | --- | --- | --- | --- | --- |
| O | 1 | 1.344 | 42.869 | 60.232 | 90.404 | 353 | 48.82 | 14.62 |
| O | 1 | 1.791 | 36.931 | 52.219 | 84.916 | 193 | 30.58 | 8.37 |
| O | 1 | 1.762 | 41.838 | 54.788 | 86.374 | 232 | 36.43 | 10.03 |
| O | 1 | 1.772 | 37.356 | 52.721 | 85.248 | 203 | 31.73 | 8.75 |
| O | 1 | 1.762 | 42.590 | 55.679 | 86.939 | 248 | 38.46 | 10.68 |
| O | 1 | 1.748 | 39.139 | 54.046 | 86.033 | 224 | 34.74 | 9.64 |
| O | 1 | 1.204 | 30.720 | 57.624 | 90.801 | 410 | 42.88 | 15.07 |
| O | 1 | 1.207 | 28.757 | 57.209 | 90.525 | 401 | 41.94 | 14.76 |
| O | 1 | 1.732 | 44.819 | 56.920 | 87.653 | 267 | 41.28 | 11.49 |
| O | 1 | 1.351 | 31.921 | 52.448 | 85.905 | 233 | 31.11 | 9.50 |
| O | 1 | 1.756 | 40.990 | 54.413 | 86.190 | 228 | 35.58 | 9.82 |
| O | 1 | 1.724 | 41.466 | 56.403 | 87.513 | 266 | 40.11 | 11.33 |
| O | 1 | 1.351 | 30.640 | 51.998 | 85.669 | 227 | 30.08 | 9.23 |
| O | 1 | 1.759 | 40.541 | 53.956 | 85.895 | 220 | 34.54 | 9.49 |
| O | 1 | 1.735 | 40.993 | 54.641 | 86.347 | 232 | 36.10 | 10.00 |
| O | 1 | 1.205 | 31.323 | 57.620 | 90.760 | 408 | 42.87 | 15.02 |
| O | 1 | 1.346 | 33.327 | 52.377 | 85.444 | 214 | 30.94 | 8.97 |
| O | 1 | 1.734 | 40.913 | 54.717 | 86.412 | 234 | 36.27 | 10.08 |
| O | 1 | 1.205 | 29.569 | 57.344 | 90.614 | 404 | 42.25 | 14.86 |
| O | 1 | 1.204 | 30.353 | 57.572 | 90.780 | 410 | 42.77 | 15.05 |
| O | 1 | 1.344 | 33.997 | 52.669 | 85.615 | 218 | 31.61 | 9.17 |
| O | 1 | 1.776 | 41.099 | 54.358 | 86.096 | 225 | 35.45 | 9.72 |
| O | 1 | 1.728 | 42.238 | 56.018 | 87.237 | 257 | 39.23 | 11.02 |
| O | 1 | 1.782 | 39.072 | 53.325 | 85.541 | 210 | 33.10 | 9.08 |
| O | 1 | 1.730 | 43.259 | 56.209 | 87.294 | 258 | 39.67 | 11.08 |
| O | 1 | 1.760 | 40.837 | 54.293 | 86.097 | 225 | 35.31 | 9.72 |
| O | 1 | 1.207 | 29.631 | 57.322 | 90.586 | 403 | 42.20 | 14.82 |
| Ca | 1 | 2.334 | 21.162 | 43.010 | 79.728 | 139 | 3.99 | 1.02 |
| Ca | 1 | 2.259 | 22.131 | 43.637 | 80.065 | 161 | 4.58 | 1.18 |
| Ca | 1 | 2.304 | 22.179 | 43.418 | 79.942 | 153 | 4.37 | 1.12 |
| Ca | 1 | 2.269 | 19.355 | 42.421 | 79.422 | 120 | 3.43 | 0.88 |
| Ca | 1 | 2.190 | 22.728 | 43.989 | 80.258 | 174 | 4.91 | 1.27 |
| Ca | 1 | 2.222 | 19.519 | 42.801 | 79.639 | 134 | 3.79 | 0.98 |
| Ca | 1 | 2.261 | 20.030 | 42.760 | 79.603 | 131 | 3.75 | 0.96 |
| Ca | 1 | 2.208 | 20.899 | 43.163 | 79.818 | 145 | 4.13 | 1.07 |
| Ca | 1 | 2.261 | 18.863 | 42.455 | 79.447 | 121 | 3.46 | 0.89 |
| Ge | 1 | 1.724 | 28.809 | 48.725 | 83.069 | 662 | 5.23 | 1.45 |
| Ge | 1 | 1.728 | 28.824 | 48.701 | 83.051 | 659 | 5.21 | 1.44 |
| Ge | 1 | 1.735 | 27.891 | 48.043 | 82.637 | 607 | 4.87 | 1.33 |
| Ge | 1 | 1.734 | 28.114 | 48.147 | 82.700 | 615 | 4.92 | 1.35 |
| Kr | 1 | 3.231 | 4.546 | 38.942 | 77.638 | 11 | 0.07 | 0.02 |
| Kr | 1 | 3.449 | 4.073 | 38.895 | 77.615 | 8 | 0.05 | 0.01 |
| Kr | 1 | 3.470 | 3.669 | 38.863 | 77.598 | 6 | 0.04 | 0.01 |
| Kr | 1 | 3.417 | 3.499 | 38.849 | 77.592 | 5 | 0.03 | 0.01 |
| Kr | 1 | 3.578 | 3.448 | 38.842 | 77.588 | 4 | 0.03 | 0.01 |

### Limits

As a test, six supercells were drawn from the harmonic phonons' own distribution of displacements, with zero-point motion. This is the rms force that the harmonic constants miss in them, as a share of the whole, at the first of 100, 300 and 600 K where it passes 40%. The test's supercell is smaller than the phonons', and has harmonic constants of its own. A large share need not shift an element's mean frequency much.

| T (K) | All atoms of S3 | O | Ca | Ge | Kr |
| --- | --- | --- | --- | --- | --- |
| 100 | 75% | 80% | 23% | 20% | 60% |

The motion is harmonic, so the peaks are symmetric. These values have no error bar of their own. For these phonons DFT's structure of S3 was relaxed afresh in the learned potential, which changed it by 4.8% in volume and up to 0.69 Å in an atom's place. The phonons are those of the result, which can differ from the search's structure too. With the force constants interpolated between the supercell's own wave vectors, S3 has imaginary modes down to 0.25i THz, which are left out of any sum that meets them. At q = (−1/2, 1/2, −1) in the conventional cell's reciprocal axes, interpolation gives 0.25i THz, and a supercell that holds that wave vector gives 0.25i THz. So the potential has a weak instability there, and values that hang on the lowest modes are unsure. The potential has no spins, so magnetic order, its heat capacity and its coupling to the lattice are left out. In S3 75% of the rms force at 100 K isn't harmonic, so its values at that temperature and above are rough. No separate long-range electric term is added to the phonons, so the splitting of longitudinal from transverse optical modes is missing at Γ and rough near it. The Kr–O shell has no clear end, as the next distance after 3.834 Å is 3.944 Å. The Kr–Kr shell has no clear end, as the next distance after 4.221 Å is 4.656 Å. A shell ends at the widest gap in its distances that begins within 1.35 times the shortest. For loose contacts a small change of structure can move that end far, so their counts and means can't be compared between polymorphs. The Kr–O contacts stop at 3.834 Å, and the next is at 3.944 Å. The Kr–Kr contacts stop at 4.221 Å, and the next is at 4.656 Å.

## Optical properties of Ca9Ge4Kr5O27 in polymorph S3

It is one ordered structure, in space group P1.

#### Set-up

The cell has 45 atoms, and these vectors in Å, which fix the axes x, y and z and all fractional coordinates: a₁ = (5.7853, -0.0020, -0.1093); a₂ = (-0.2038, 8.2866, 0.0362); a₃ = (-2.9551, -3.5586, 17.1373). The ground state is that of r²SCAN+rVV10 in VASP, at 600 eV on a 3×2×1 mesh, with 348 valence electrons. No Hubbard U is added. The spins are in the lowest collinear order that was found for a cell of 45 atoms, with all parallel.

```
       N       E                     dE             d eps       ncg     rms          rms(c)
DAV:   1    -0.457619591569E+03   -0.45762E+03   -0.55308E-04  4353   0.107E-01    0.248E-02
DAV:   2    -0.457619593427E+03   -0.18572E-05   -0.30725E-05  2904   0.422E-02    0.247E-02
DAV:   3    -0.457619593980E+03   -0.55368E-06   -0.12437E-05  2904   0.222E-02    0.247E-02
DAV:   4    -0.457619594113E+03   -0.13295E-06   -0.69083E-06  2859   0.196E-02    0.247E-02
DAV:   5    -0.457619595278E+03   -0.11646E-05   -0.44760E-06  2796   0.140E-02
   1 F= -.45761960E+03 E0= -.45761960E+03  d E =-.208117E-28  mag=     8.0000
```

Its density was then held while many empty bands were found on other meshes. ε₂ is the sum of the squared dipoles of all the vertical transitions at each energy, broadened by Gaussians of 0.1 eV, since tetrahedra need too much memory in so large a cell. This treats electrons and holes as independent, so it has no excitons, no local fields and no transitions that need a phonon. These are the optical run's main settings.

```
ENCUT = 600
NBANDS = 411
ISMEAR = 0
SIGMA = 0.1
ISPIN = 2
METAGGA = R2SCAN
LUSE_VDW = True
BPARAM = 11.95
CPARAM = 0.0093
ICHARG = 11
LOPTICS = True
OMEGAMAX = 120
NEDOS = 12001
CSHIFT = 1e-06
```

#### Convergence

On the 3×2×1 mesh VASP's real part begins with the static tensor:

```
  frequency dependent      REAL DIELECTRIC FUNCTION (independent particle, no local field effects) density-density
     E(ev)        X           Y           Z
    0.000000    3.152142    2.892324    2.628417
```

On the 4×3×1 mesh VASP's real part begins with the static tensor:

```
  frequency dependent      REAL DIELECTRIC FUNCTION (independent particle, no local field effects) density-density
     E(ev)        X           Y           Z
    0.000000    3.153286    2.890908    2.628745
```

| Mesh | Distinct points | Bands | Complete to (eV) | Least direct gap (eV) | ε₁(0) along x | Along y | Along z | Mean |
| --- | --- | --- | --- | --- | --- | --- | --- | --- |
| 3×2×1 | 4 | 420 | 23.87 | 0.779 | 3.151 | 2.891 | 2.628 | 2.890 |
| 4×3×1 | 7 | 420 | 23.7 | 0.771 | 3.151 | 2.890 | 2.628 | 2.889 |

A run is complete up to its top band's lowest level, measured from the valence top. VASP rounds the number of bands up to suit its processors, so two meshes can have unlike numbers. The finer mesh is the one used from here on. As a check, the static limit was also summed directly from the dipoles at the mesh's points, as ε = 1 + (8π e²/V) Σ w r²/ΔE, where r² is the squared dipole as a mean over x, y and z, with e² = 14.400 eV Å, V = 819.56 Å³ and w each point's weight with its spins. That gives 2.890, against 2.891 from VASP. Up to 21 eV, where both runs are complete, this sum is 2.720 on the coarser mesh and 2.719 on the finer. The table shows how this sum and the oscillator strengths build up with the transitions' energy.

| Up to (eV) | ε₁(0) so far | Electrons' worth of strength |
| --- | --- | --- |
| 1 | 1.096 | 0.05 |
| 2 | 1.265 | 0.21 |
| 3 | 1.308 | 0.37 |
| 4 | 1.333 | 0.53 |
| 5 | 1.342 | 0.65 |
| 6 | 1.392 | 1.59 |
| 7 | 1.493 | 4.16 |
| 8 | 1.670 | 10.15 |
| 10 | 1.972 | 24.69 |
| 12 | 2.207 | 41.41 |
| 14 | 2.392 | 59.92 |
| 16 | 2.542 | 79.92 |
| 18 | 2.632 | 95.19 |
| 20 | 2.696 | 108.95 |
| 22 | 2.738 | 119.85 |
| 24 | 2.768 | 129.17 |
| 26 | 2.793 | 138.50 |
| 28 | 2.836 | 157.49 |
| 30 | 2.871 | 174.51 |
| all | 2.890 | 187.66 |

A complete set of bands would give about the cell's 348 electrons, so 160 are missing, all in transitions above 23.7 eV. One electron's strength at the energy ΔE adds (4π e² ħ²/mV)/ΔE² = 1.68 eV²/ΔE² to the static permittivity. So the permittivity here is too low, by at most 160 × 1.68/23.7² = 0.48, and by less as far as those transitions lie higher.

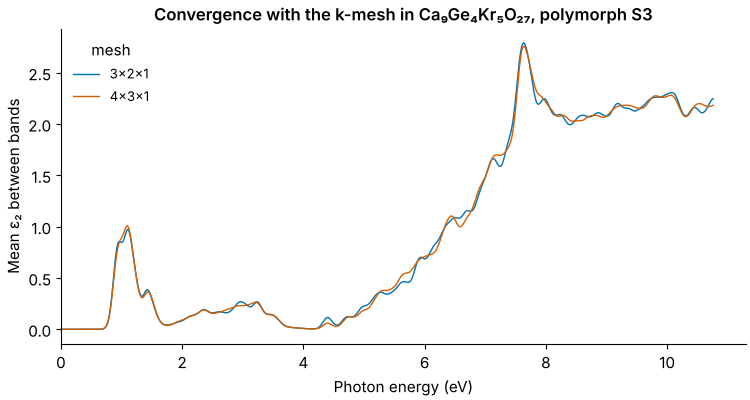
The mean ε₂ of transitions between bands on each k-mesh, as calculated, with no shift and no further smoothing.

#### The gap

The band edges were sought on the finer mesh and in a further run at the held density, at Γ and at the band edges' own points. These are VASP's levels in eV round the gap, where the edges and the least direct gap lie.

```
 spin component 2
 k-point     1 :       0.5000    0.3333    0.0000
  band No.  band energies     occupation
    169       0.7793      1.00000
    170       1.6249      1.00000
    171       2.3956      0.00000
    172       2.5206      0.00000
 spin component 2
 k-point     2 :       0.0000    0.0000    0.0000
  band No.  band energies     occupation
    169       0.9587      1.00000
    170       1.5720      1.00000
    171       2.3669      0.00000
    172       2.5848      0.00000
```

So r²SCAN+rVV10 has the valence top at (0.5, 0.333, 0), spin 2 and the conduction bottom at Γ, spin 2, and its gap is 2.3669 − 1.6249 = 0.742 eV. The least direct gap is 0.771 eV, at (0.5, 0.333, 0), spin 2.

A semilocal functional tends to make gaps too narrow, so the levels were calculated again in the hybrid HSE06. A gap needs fewer k-points than a spectrum does. It was run at 500 eV on a 3×2×1 mesh, with the band edges' own points added at no weight where the mesh lacks them. r²SCAN was run first with the same settings and no rVV10, to give the starting orbitals and a gap to compare with.

```
 spin component 1
 k-point     1 :       0.0000    0.0000    0.0000
  band No.  band energies     occupation
    177       0.9478      1.00000
    178       0.9856      1.00000
    179       5.4379      0.00000
    180       5.9244      0.00000
 k-point     2 :       0.3333    0.0000    0.0000
  band No.  band energies     occupation
    177       0.8358      1.00000
    178       0.9480      1.00000
    179       6.1962      0.00000
    180       6.3241      0.00000
 k-point     3 :       0.0000    0.5000    0.0000
  band No.  band energies     occupation
    177       0.9377      1.00000
    178       0.9535      1.00000
    179       5.8138      0.00000
    180       6.1124      0.00000
 k-point     4 :       0.3333    0.5000    0.0000
  band No.  band energies     occupation
    177       0.8410      1.00000
    178       0.9449      1.00000
    179       6.2976      0.00000
    180       6.4810      0.00000
 k-point     5 :       0.5000    0.3333    0.0000
  band No.  band energies     occupation
    177       0.8013      1.00000
    178       0.9456      1.00000
    179       6.5138      0.00000
    180       6.6227      0.00000
 spin component 2
 k-point     1 :       0.0000    0.0000    0.0000
  band No.  band energies     occupation
    169       0.9794      1.00000
    170       1.5818      1.00000
    171       2.3742      0.00000
    172       2.5843      0.00000
 k-point     2 :       0.3333    0.0000    0.0000
  band No.  band energies     occupation
    169       0.8339      1.00000
    170       1.6185      1.00000
    171       2.3965      0.00000
    172       2.5609      0.00000
 k-point     3 :       0.0000    0.5000    0.0000
  band No.  band energies     occupation
    169       0.9432      1.00000
    170       1.5770      1.00000
    171       2.3773      0.00000
    172       2.5757      0.00000
 k-point     4 :       0.3333    0.5000    0.0000
  band No.  band energies     occupation
    169       0.8351      1.00000
    170       1.6187      1.00000
    171       2.3948      0.00000
    172       2.5395      0.00000
 k-point     5 :       0.5000    0.3333    0.0000
  band No.  band energies     occupation
    169       0.8015      1.00000
    170       1.6332      1.00000
    171       2.4009      0.00000
    172       2.5267      0.00000
```

Its gap is 2.3742 − 1.6332 = 0.741 eV, and its least direct gap among these few points 0.768 eV. The hybrid then took these settings and cycles.

```
ENCUT = 500
NBANDS = 192
ISPIN = 2
GGA = PE
LHFCALC = True
HFSCREEN = 0.20787
PRECFOCK = Fast
```

```
       N       E                     dE             d eps       ncg     rms          rms(c)
DAV:   1    -0.356638755406E+03   -0.35664E+03   -0.54731E+00  6320   0.203E+01    0.563E+00
DAV:   2    -0.356759149643E+03   -0.12039E+00   -0.81808E-01  6080   0.390E+00    0.265E+00
DAV:   3    -0.356746706317E+03    0.12443E-01   -0.95987E-02  7200   0.158E+00    0.204E+00
DAV:   4    -0.356734059716E+03    0.12647E-01   -0.33898E-02  5520   0.741E-01    0.145E+00
DAV:   5    -0.356730260430E+03    0.37993E-02   -0.19363E-02  4928   0.371E-01    0.106E+00
DAV:   6    -0.356729536620E+03    0.72381E-03   -0.10310E-02  3424   0.220E-01    0.796E-01
DAV:   7    -0.356729257115E+03    0.27951E-03   -0.57975E-03  3728   0.221E-01    0.597E-01
DAV:   8    -0.356728881119E+03    0.37600E-03   -0.31983E-03  4032   0.204E-01
   1 F= -.35672888E+03 E0= -.35672888E+03  d E =-.231392E-36  mag=     8.0000
```

These are its levels at every point that was run.

```
 spin component 1
 k-point     1 :       0.0000    0.0000    0.0000
  band No.  band energies     occupation
    177       0.2252      1.00000
    178       0.4742      1.00000
    179       5.7414      0.00000
    180       6.5845      0.00000
 k-point     2 :       0.3333    0.0000    0.0000
  band No.  band energies     occupation
    177       0.0737      1.00000
    178       0.4695      1.00000
    179       6.5411      0.00000
    180       7.0120      0.00000
 k-point     3 :       0.0000    0.5000    0.0000
  band No.  band energies     occupation
    177       0.1880      1.00000
    178       0.4683      1.00000
    179       6.2306      0.00000
    180       6.6369      0.00000
 k-point     4 :       0.3333    0.5000    0.0000
  band No.  band energies     occupation
    177       0.0765      1.00000
    178       0.4697      1.00000
    179       6.7953      0.00000
    180       7.0468      0.00000
 k-point     5 :       0.5000    0.3333    0.0000
  band No.  band energies     occupation
    177       0.0392      1.00000
    178       0.4705      1.00000
    179       7.0530      0.00000
    180       7.2466      0.00000
 spin component 2
 k-point     1 :       0.0000    0.0000    0.0000
  band No.  band energies     occupation
    169       0.2264      1.00000
    170       1.1665      1.00000
    171       2.9238      0.00000
    172       3.0481      0.00000
 k-point     2 :       0.3333    0.0000    0.0000
  band No.  band energies     occupation
    169       0.0747      1.00000
    170       1.1950      1.00000
    171       2.9520      0.00000
    172       2.9866      0.00000
 k-point     3 :       0.0000    0.5000    0.0000
  band No.  band energies     occupation
    169       0.1861      1.00000
    170       1.1640      1.00000
    171       2.9268      0.00000
    172       3.0404      0.00000
 k-point     4 :       0.3333    0.5000    0.0000
  band No.  band energies     occupation
    169       0.0755      1.00000
    170       1.1962      1.00000
    171       2.9495      0.00000
    172       2.9734      0.00000
 k-point     5 :       0.5000    0.3333    0.0000
  band No.  band energies     occupation
    169       0.0444      1.00000
    170       1.2069      1.00000
    171       2.9530      0.00000
    172       2.9634      0.00000
```

The valence top lies at (0.5, 0.333, 0) in spin 2 and the conduction bottom at Γ in spin 2, so the gap is 2.9238 − 1.2069 = 1.717 eV. Among these points the least direct gap is 1.746 eV, at (0.5, 0.333, 0). At the same settings the hybrid thus changes the gap by +0.976 eV. Those settings, with no rVV10, a lower cutoff and fewer points, take the gap from r²SCAN+rVV10's 0.742 to 0.741 eV, which no error bar here covers. Against the gap of the spectrum's own bands, HSE06's lies 1.7169 − 0.7420 = 0.9749 eV higher. Moving all their empty levels up by that puts their least direct gap at 0.771 + 0.975 = 1.75 eV.

These are the gaps within each spin, from the levels of those two runs.

| Spin | r²SCAN (eV) | HSE06 (eV) | Change |
| --- | --- | --- | --- |
| 1 | 4.453 | 5.267 | +0.814 |
| 2 | 0.741 | 1.717 | +0.976 |

For an error bar both were run again on a 2×1×1 mesh. First r²SCAN, then HSE06:

```
 spin component 2
 k-point     3 :       0.5000    0.3333    0.0000
  band No.  band energies     occupation
    169       0.8083      1.00000
    170       1.6324      1.00000
    171       2.3988      0.00000
    172       2.5297      0.00000
 spin component 2
 k-point     1 :       0.0000    0.0000    0.0000
  band No.  band energies     occupation
    169       0.9863      1.00000
    170       1.5816      1.00000
    171       2.3721      0.00000
    172       2.5830      0.00000
```

```
 spin component 2
 k-point     3 :       0.5000    0.3333    0.0000
  band No.  band energies     occupation
    169       0.0563      1.00000
    170       1.2102      1.00000
    171       2.9524      0.00000
    172       2.9635      0.00000
 spin component 2
 k-point     1 :       0.0000    0.0000    0.0000
  band No.  band energies     occupation
    169       0.2287      1.00000
    170       1.1590      1.00000
    171       2.9225      0.00000
    172       3.0529      0.00000
```

Here the gaps are 2.3721 − 1.6324 = 0.740 eV and 2.9225 − 1.2102 = 1.712 eV, so the hybrid's change is +0.973 eV. HSE06's gaps on the two meshes differ by |1.7169 − 1.7123| = 0.0046 eV.

Spin–orbit coupling was left out, since no p, d or f shell of arsenic or a heavier element makes up 5% of either band edge.

#### Which transitions are allowed

A transition's oscillator strength along an axis is f = ΔE |r|² / (ħ²/2m), with r the dipole between its two states, read from VASP's file WAVEDER. It is added up over degenerate levels, for one spin. ħ²/2m is 3.810 eV Å². Here and below, physical constants are CODATA's. V1 is the highest filled band and C1 the lowest empty one. Here a transition counts as allowed if f reaches 0.05 along some axis, as forbidden if it stays under 0.001, and as weak in between. These are the lowest at the points of the further run, among those from at most the 11 highest filled bands to at most the 7 lowest empty ones, with r²SCAN+rVV10's own energies.

At (0.5, 0.333, 0):

| ΔE (eV) | Spin | From | To | r² along x, y, z (Å²) | f along x | f along y | f along z | Kind |
| --- | --- | --- | --- | --- | --- | --- | --- | --- |
| 0.771 | 2 | V1 (O p 96%) | C1 (O p 96%) | 0.0011, 0.0001, 0.0002 | 0.0002 | 0.0000 | 0.0001 | forbidden |
| 0.896 | 2 | V1 (O p 96%) | C2 (O p 96%) | 0.9937, 0.0294, 0.0655 | 0.2336 | 0.0069 | 0.0154 | allowed |
| 0.971 | 2 | V1 (O p 96%) | C3 (O p 96%) | 0.0413, 0.0201, 0.0007 | 0.0105 | 0.0051 | 0.0002 | weak |
| 1.110 | 2 | V1 (O p 96%) | C4 (O p 97%) | 0.0807, 0.3492, 0.0459 | 0.0235 | 0.1018 | 0.0134 | allowed |
| 1.234 | 2 | V1 (O p 96%) | C5 (O p 97%) | 0.0467, 0.0329, 0.0675 | 0.0151 | 0.0106 | 0.0219 | weak |
| 1.373 | 2 | V1 (O p 96%) | C6 (O p 97%) | 0.2227, 0.0986, 0.1101 | 0.0802 | 0.0355 | 0.0397 | allowed |
| 1.459 | 2 | V1 (O p 96%) | C7 (O p 97%) | 0.0000, 0.0005, 0.0028 | 0.0000 | 0.0002 | 0.0011 | weak |
| 1.616 | 2 | V2 (O p 95%) | C1 (O p 96%) | 0.0141, 0.0003, 0.0197 | 0.0060 | 0.0001 | 0.0083 | weak |
| 1.707 | 2 | V3 (O p 94%) | C1 (O p 96%) | 0.0014, 0.0005, 0.0024 | 0.0006 | 0.0002 | 0.0011 | weak |
| 1.741 | 2 | V2 (O p 95%) | C2 (O p 96%) | 0.0031, 0.0014, 0.0048 | 0.0014 | 0.0006 | 0.0022 | weak |
| 1.817 | 2 | V2 (O p 95%) | C3 (O p 96%) | 0.0010, 0.0005, 0.0010 | 0.0005 | 0.0002 | 0.0005 | forbidden |
| 1.832 | 2 | V3 (O p 94%) | C2 (O p 96%) | 0.0004, 0.0017, 0.0025 | 0.0002 | 0.0008 | 0.0012 | weak |

At Γ:

| ΔE (eV) | Spin | From | To | r² along x, y, z (Å²) | f along x | f along y | f along z | Kind |
| --- | --- | --- | --- | --- | --- | --- | --- | --- |
| 0.795 | 2 | V1 (O p 96%) | C1 (O p 96%) | 0.0001, 0.0003, 0.0003 | 0.0000 | 0.0001 | 0.0001 | forbidden |
| 1.013 | 2 | V1 (O p 96%) | C2 (O p 96%) | 0.0075, 0.1082, 0.0018 | 0.0020 | 0.0288 | 0.0005 | weak |
| 1.036 | 2 | V1 (O p 96%) | C3 (O p 96%) | 0.0339, 0.1982, 0.0971 | 0.0092 | 0.0539 | 0.0264 | allowed |
| 1.118 | 2 | V1 (O p 96%) | C4 (O p 97%) | 0.0585, 0.3172, 0.0880 | 0.0172 | 0.0931 | 0.0258 | allowed |
| 1.210 | 2 | V1 (O p 96%) | C5 (O p 98%) | 0.3900, 0.0364, 0.0544 | 0.1239 | 0.0116 | 0.0173 | allowed |
| 1.408 | 2 | V2 (O p 96%) | C1 (O p 96%) | 0.0087, 0.0003, 0.0124 | 0.0032 | 0.0001 | 0.0046 | weak |
| 1.480 | 2 | V1 (O p 96%) | C6 (O p 97%) | 0.0771, 0.0704, 0.0167 | 0.0300 | 0.0274 | 0.0065 | weak |
| 1.524 | 2 | V1 (O p 96%) | C7 (O p 97%) | 0.0000, 0.0005, 0.0201 | 0.0000 | 0.0002 | 0.0080 | weak |
| 1.527 | 2 | V3 (O p 95%) | C1 (O p 96%) | 0.0003, 0.0008, 0.0183 | 0.0001 | 0.0003 | 0.0073 | weak |
| 1.626 | 2 | V2 (O p 96%) | C2 (O p 96%) | 0.0015, 0.0003, 0.0009 | 0.0006 | 0.0001 | 0.0004 | forbidden |
| 1.650 | 2 | V2 (O p 96%) | C3 (O p 96%) | 0.0026, 0.0009, 0.0017 | 0.0011 | 0.0004 | 0.0007 | weak |
| 1.699 | 2 | V4 (O p 93%) | C1 (O p 96%) | 0.0012, 0.0010, 0.0019 | 0.0005 | 0.0004 | 0.0008 | forbidden |

The lowest transition, at (0.5, 0.333, 0), goes from O p 96% to O p 96%. It is forbidden. The lowest allowed one at the points listed lies 0.125 eV higher, at (0.5, 0.333, 0).

#### The spectrum

These are rows of VASP's imaginary part, every 0.1 eV and then every 0.5, on the 4×3×1 mesh, from just under the gap, before any shift.

```
  frequency dependent IMAGINARY DIELECTRIC FUNCTION (independent particle, no local field effects) density-density
     E(ev)      X         Y         Z
    0.500000    0.000001    0.000000    0.000000
    0.600000    0.000184    0.000015    0.000052
    0.700000    0.018868    0.000966    0.001898
    0.800000    0.402364    0.026105    0.034619
    0.900000    1.549707    0.219639    0.176961
    1.000000    1.387506    0.890696    0.331379
    1.100000    0.769146    1.774861    0.458782
    1.200000    0.923872    0.806945    0.337505
    1.300000    0.648086    0.206887    0.212916
    1.400000    0.500691    0.273067    0.270740
    1.500000    0.394510    0.202247    0.300225
    1.600000    0.156868    0.049160    0.158635
    1.700000    0.051904    0.015846    0.067618
    1.800000    0.047897    0.017486    0.059374
    1.900000    0.074980    0.032721    0.092467
    2.000000    0.104512    0.045771    0.107997
    2.100000    0.144271    0.068311    0.138759
    2.200000    0.172882    0.090547    0.156191
    2.300000    0.278779    0.085236    0.166726
    2.400000    0.299155    0.084218    0.159668
    2.500000    0.226233    0.073994    0.168202
    2.600000    0.243026    0.066924    0.178786
    2.700000    0.337714    0.057658    0.146974
    2.800000    0.441562    0.048988    0.120893
    2.900000    0.530424    0.052953    0.103833
    3.000000    0.543343    0.051384    0.094609
    3.100000    0.577197    0.051216    0.080814
    3.200000    0.667285    0.043548    0.069694
    3.300000    0.550354    0.033864    0.072842
    3.400000    0.333122    0.032735    0.082301
    3.500000    0.311958    0.031709    0.078528
    3.600000    0.179800    0.024982    0.052190
    3.700000    0.051739    0.014168    0.029055
    3.800000    0.020745    0.008557    0.025488
    3.900000    0.013249    0.005711    0.018367
    4.000000    0.008878    0.003873    0.010611
    4.100000    0.004330    0.002460    0.005378
    4.200000    0.006447    0.002607    0.005059
    4.300000    0.062803    0.003923    0.011065
    4.400000    0.151241    0.007363    0.018956
    4.500000    0.074109    0.012729    0.016329
    4.600000    0.038431    0.059815    0.025807
    4.700000    0.118975    0.131474    0.062534
    4.800000    0.174050    0.108603    0.085739
    4.900000    0.178024    0.159340    0.089619
    5.000000    0.208995    0.203266    0.146356
    5.100000    0.234298    0.220466    0.200140
    5.200000    0.358092    0.333660    0.259523
    5.300000    0.403717    0.445494    0.287980
    5.400000    0.406123    0.413623    0.326796
    5.500000    0.417797    0.464265    0.359090
    5.600000    0.423222    0.598665    0.502138
    5.700000    0.530145    0.588556    0.524466
    5.800000    0.648726    0.554362    0.560049
    5.900000    0.741067    0.687678    0.598045
    6.000000    0.760806    0.801118    0.572346
    6.100000    0.786230    0.783437    0.617397
    6.200000    0.861430    0.841004    0.629775
    6.300000    0.997331    1.189364    0.644274
    6.400000    1.112606    1.414799    0.714674
    6.500000    1.198399    1.296509    0.719961
    6.600000    1.146698    1.075926    0.788002
    6.700000    1.207797    1.078267    0.992563
    6.800000    1.309327    1.120481    1.159212
    6.900000    1.410019    1.355269    1.354932
    7.000000    1.513163    1.546894    1.402830
    7.100000    1.776425    1.781154    1.410958
    7.200000    1.898415    1.788565    1.384426
    7.300000    1.892212    1.829840    1.380579
    7.400000    1.902859    2.018658    1.472164
    7.500000    2.136178    2.610253    1.711439
    7.600000    2.631075    3.679244    1.814223
    7.700000    2.527534    3.709166    1.794482
    7.800000    2.208027    3.181841    1.828006
    7.900000    2.196697    2.745846    1.884963
    8.000000    2.295571    2.528835    1.807328
    8.100000    2.296114    2.321262    1.776039
    8.200000    2.287785    2.138155    1.808448
    8.300000    2.256166    2.090109    1.894395
    8.400000    2.246568    2.008080    1.865809
    8.500000    2.329348    1.929116    1.841000
    8.600000    2.245109    1.948751    1.893537
    8.700000    2.260933    1.995277    1.963342
    8.800000    2.278649    2.011467    1.967003
    8.900000    2.277347    2.010004    1.923250
    9.000000    2.338900    1.990898    1.885317
    9.100000    2.459964    1.999476    1.971420
    9.200000    2.410085    2.020054    2.101437
    9.300000    2.306694    2.041522    2.192547
    9.400000    2.283118    2.104065    2.158162
    9.500000    2.294459    2.106203    2.074599
    9.600000    2.307351    2.141663    2.029673
    9.700000    2.407936    2.140459    2.114286
    9.800000    2.500443    2.130242    2.174973
    9.900000    2.372629    2.236417    2.178109
   10.000000    2.245083    2.448203    2.141217
   10.100000    2.217478    2.428987    2.165952
   10.200000    2.225829    2.175178    2.072194
   10.300000    2.127538    2.109693    1.983100
   10.400000    2.173203    2.198948    2.033705
   10.500000    2.322040    2.215077    2.059359
   10.600000    2.379161    2.151362    2.021011
   10.700000    2.413675    2.106689    1.983588
   11.000000    2.222113    1.951556    1.954958
   11.500000    1.923038    1.853043    1.701817
   12.000000    1.708610    1.825452    1.627025
   12.500000    1.839132    2.004211    1.802714
   13.000000    2.074814    1.972664    1.840245
   13.500000    2.036908    1.784670    1.753002
   14.000000    1.857347    1.763002    1.771059
   14.500000    1.967270    1.754583    1.698360
   15.000000    1.824104    1.932612    1.757182
   15.500000    1.967310    1.824062    2.189678
   16.000000    1.384837    1.433678    1.280943
   16.500000    1.289785    1.379945    1.259185
   17.000000    1.129486    1.288031    1.148723
   17.500000    1.010071    1.156992    1.000338
   18.000000    1.042436    1.150896    0.952410
   18.500000    0.967766    1.123147    0.942870
   19.000000    0.886965    1.069124    0.909746
   19.500000    0.900392    0.988487    0.885629
   20.000000    0.805065    0.888292    0.848037
   20.500000    0.705384    0.733432    0.731681
   21.000000    0.634415    0.705950    0.676691
   21.500000    0.659532    0.597846    0.673575
   22.000000    0.602307    0.538210    0.587952
   22.500000    0.558478    0.540199    0.581210
   23.000000    0.534497    0.519537    0.551325
   23.500000    0.503084    0.489670    0.536677
```

Every transition under 30 eV was moved up by the 0.975 eV that brings the gap to HSE06's, with its dipole kept, and ε₁ was found again. That takes the mean static permittivity from 2.89 to 2.62, with principal values from 2.40 to 2.82.

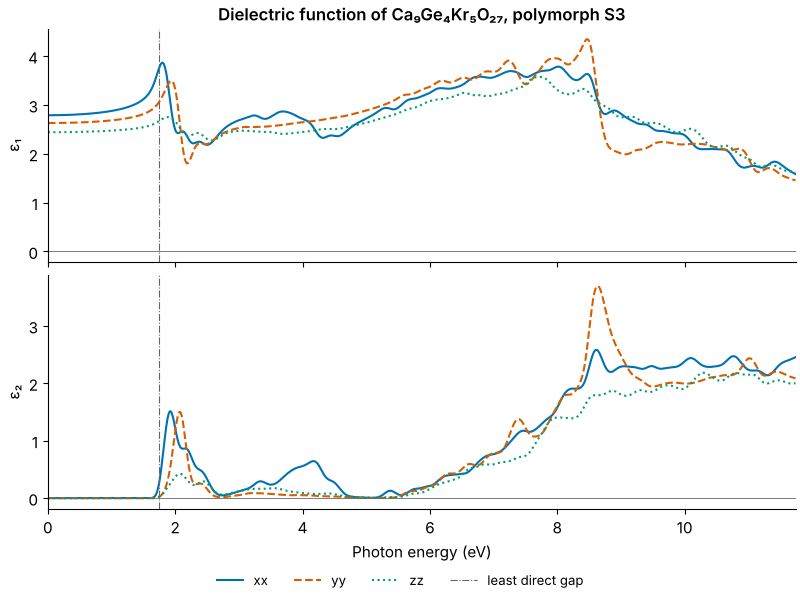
The real (top) and imaginary (bottom) diagonal parts of the dielectric tensor from independent transitions in r²SCAN+rVV10, moved up by 0.97 eV to HSE06's gap, smoothed by 0.05 eV.

The table gives the tensor that results, in the axes above, each value as a mean over 0.02 eV. The complex index is n + ik = √ε, the absorption coefficient is α = 4πk/λ, and the reflectance face on is |(√ε − 1)/(√ε + 1)|². In the table n, k and α are those of the mean of the tensor's diagonal, and R is the mean over its three principal polarisations.

| Energy (eV) | ε₁ xx | ε₁ yy | ε₁ zz | ε₁ xy | ε₁ xz | ε₁ yz | ε₂ xx | ε₂ yy | ε₂ zz | ε₂ xy | ε₂ xz | ε₂ yz | n | k | α (1/µm) | R (%) |
| --- | --- | --- | --- | --- | --- | --- | --- | --- | --- | --- | --- | --- | --- | --- | --- | --- |
| 0.0 | 2.79 | 2.63 | 2.44 | -0.04 | 0.08 | -0.09 | 0.00 | 0.00 | 0.00 | 0.00 | 0.00 | 0.00 | 1.619 | 0.000 | 0.00 | 5.6 |
| 0.5 | 2.81 | 2.64 | 2.45 | -0.04 | 0.08 | -0.09 | 0.00 | 0.00 | 0.00 | 0.00 | 0.00 | 0.00 | 1.622 | 0.000 | 0.00 | 5.6 |
| 0.8 | 2.84 | 2.66 | 2.46 | -0.05 | 0.09 | -0.10 | 0.00 | 0.00 | 0.00 | 0.00 | 0.00 | 0.00 | 1.629 | 0.000 | 0.00 | 5.7 |
| 0.9 | 2.86 | 2.67 | 2.47 | -0.05 | 0.09 | -0.10 | 0.00 | 0.00 | 0.00 | 0.00 | 0.00 | 0.00 | 1.632 | 0.000 | 0.00 | 5.8 |
| 1.0 | 2.88 | 2.68 | 2.47 | -0.05 | 0.10 | -0.11 | 0.00 | 0.00 | 0.00 | 0.00 | 0.00 | 0.00 | 1.636 | 0.000 | 0.00 | 5.8 |
| 1.1 | 2.90 | 2.70 | 2.48 | -0.06 | 0.11 | -0.11 | 0.00 | 0.00 | 0.00 | 0.00 | 0.00 | 0.00 | 1.641 | 0.000 | 0.00 | 5.9 |
| 1.2 | 2.93 | 2.72 | 2.49 | -0.06 | 0.12 | -0.12 | 0.00 | 0.00 | 0.00 | 0.00 | 0.00 | 0.00 | 1.648 | 0.000 | 0.00 | 6.0 |
| 1.3 | 2.97 | 2.74 | 2.51 | -0.07 | 0.13 | -0.13 | 0.00 | 0.00 | 0.00 | 0.00 | 0.00 | 0.00 | 1.655 | 0.000 | 0.00 | 6.1 |
| 1.4 | 3.03 | 2.77 | 2.52 | -0.08 | 0.14 | -0.14 | 0.00 | 0.00 | 0.00 | 0.00 | 0.00 | 0.00 | 1.665 | 0.000 | 0.00 | 6.2 |
| 1.5 | 3.11 | 2.81 | 2.54 | -0.09 | 0.17 | -0.16 | 0.00 | 0.00 | 0.00 | 0.00 | 0.00 | 0.00 | 1.680 | 0.000 | 0.00 | 6.4 |
| 1.6 | 3.24 | 2.87 | 2.57 | -0.11 | 0.21 | -0.19 | 0.00 | 0.00 | 0.00 | 0.00 | 0.00 | 0.00 | 1.702 | 0.000 | 0.00 | 6.7 |
| 1.7 | 3.54 | 2.97 | 2.63 | -0.16 | 0.30 | -0.24 | 0.00 | 0.00 | 0.00 | 0.00 | 0.00 | 0.00 | 1.745 | 0.000 | 0.00 | 7.3 |
| 1.8 | 4.02 | 3.17 | 2.72 | -0.26 | 0.46 | -0.34 | 0.62 | 0.05 | 0.06 | -0.12 | 0.18 | -0.04 | 1.819 | 0.066 | 1.21 | 8.4 |
| 1.9 | 3.35 | 3.48 | 2.76 | -0.10 | 0.29 | -0.44 | 1.70 | 0.32 | 0.22 | -0.35 | 0.53 | -0.20 | 1.800 | 0.208 | 4.01 | 9.1 |
| 2.0 | 2.32 | 3.52 | 2.69 | 0.16 | -0.05 | -0.42 | 1.20 | 1.19 | 0.38 | -0.22 | 0.42 | -0.55 | 1.707 | 0.270 | 5.47 | 8.1 |
| 2.1 | 2.52 | 2.20 | 2.46 | 0.16 | 0.01 | 0.16 | 0.80 | 1.68 | 0.45 | 0.00 | 0.29 | -0.73 | 1.577 | 0.309 | 6.57 | 7.4 |
| 2.2 | 2.32 | 1.69 | 2.34 | -0.05 | -0.07 | 0.33 | 0.92 | 0.54 | 0.29 | 0.13 | 0.38 | -0.19 | 1.468 | 0.198 | 4.42 | 4.7 |
| 2.3 | 2.19 | 2.15 | 2.42 | -0.25 | -0.15 | 0.07 | 0.54 | 0.20 | 0.21 | -0.10 | 0.29 | -0.13 | 1.504 | 0.104 | 2.44 | 4.4 |
| 2.4 | 2.27 | 2.23 | 2.43 | -0.04 | -0.21 | 0.12 | 0.51 | 0.28 | 0.29 | -0.34 | 0.30 | -0.24 | 1.525 | 0.119 | 2.89 | 4.9 |
| 2.5 | 2.15 | 2.17 | 2.29 | 0.20 | -0.31 | 0.22 | 0.34 | 0.16 | 0.28 | -0.20 | 0.17 | -0.14 | 1.487 | 0.087 | 2.20 | 4.2 |
| 2.6 | 2.26 | 2.28 | 2.27 | 0.17 | -0.25 | 0.18 | 0.11 | 0.03 | 0.12 | -0.03 | 0.03 | -0.03 | 1.507 | 0.030 | 0.79 | 4.1 |
| 2.7 | 2.43 | 2.39 | 2.35 | 0.10 | -0.17 | 0.12 | 0.04 | 0.01 | 0.06 | 0.00 | 0.01 | 0.00 | 1.546 | 0.013 | 0.35 | 4.6 |
| 2.8 | 2.55 | 2.45 | 2.43 | 0.06 | -0.14 | 0.08 | 0.05 | 0.02 | 0.06 | 0.00 | 0.01 | 0.00 | 1.574 | 0.014 | 0.41 | 5.0 |
| 2.9 | 2.63 | 2.50 | 2.46 | 0.05 | -0.15 | 0.06 | 0.08 | 0.04 | 0.10 | -0.01 | 0.01 | 0.00 | 1.590 | 0.023 | 0.67 | 5.2 |
| 3.0 | 2.69 | 2.53 | 2.47 | 0.05 | -0.15 | 0.04 | 0.12 | 0.05 | 0.12 | 0.00 | -0.03 | -0.01 | 1.601 | 0.030 | 0.90 | 5.4 |
| 3.1 | 2.73 | 2.55 | 2.47 | 0.04 | -0.12 | 0.03 | 0.15 | 0.08 | 0.15 | 0.00 | -0.05 | -0.02 | 1.608 | 0.039 | 1.21 | 5.5 |
| 3.2 | 2.79 | 2.55 | 2.46 | 0.04 | -0.09 | 0.04 | 0.19 | 0.09 | 0.16 | 0.00 | -0.07 | -0.02 | 1.613 | 0.046 | 1.48 | 5.5 |
| 3.3 | 2.78 | 2.55 | 2.45 | 0.03 | -0.05 | 0.04 | 0.30 | 0.08 | 0.17 | 0.00 | -0.09 | -0.02 | 1.611 | 0.057 | 1.90 | 5.5 |
| 3.4 | 2.70 | 2.55 | 2.45 | 0.02 | -0.01 | 0.04 | 0.28 | 0.08 | 0.16 | 0.00 | -0.06 | 0.00 | 1.603 | 0.054 | 1.86 | 5.4 |
| 3.5 | 2.75 | 2.57 | 2.45 | 0.02 | -0.02 | 0.03 | 0.22 | 0.07 | 0.17 | 0.00 | -0.04 | 0.01 | 1.610 | 0.048 | 1.71 | 5.5 |
| 3.6 | 2.84 | 2.58 | 2.42 | 0.02 | 0.01 | 0.01 | 0.26 | 0.07 | 0.18 | 0.00 | -0.05 | 0.01 | 1.617 | 0.052 | 1.90 | 5.6 |
| 3.7 | 2.88 | 2.59 | 2.40 | 0.02 | 0.03 | 0.01 | 0.37 | 0.05 | 0.14 | 0.00 | -0.02 | 0.00 | 1.621 | 0.058 | 2.19 | 5.7 |
| 3.8 | 2.84 | 2.62 | 2.42 | 0.02 | 0.04 | 0.01 | 0.46 | 0.05 | 0.12 | -0.01 | 0.01 | 0.00 | 1.621 | 0.064 | 2.48 | 5.7 |
| 3.9 | 2.77 | 2.63 | 2.43 | 0.03 | 0.01 | 0.01 | 0.53 | 0.05 | 0.10 | -0.01 | 0.05 | 0.00 | 1.618 | 0.071 | 2.80 | 5.7 |
| 4.0 | 2.72 | 2.65 | 2.44 | 0.05 | -0.04 | 0.00 | 0.55 | 0.05 | 0.09 | 0.01 | 0.04 | 0.00 | 1.615 | 0.072 | 2.90 | 5.7 |
| 4.1 | 2.66 | 2.66 | 2.46 | 0.03 | -0.05 | 0.00 | 0.61 | 0.05 | 0.08 | 0.04 | -0.01 | 0.00 | 1.612 | 0.076 | 3.16 | 5.7 |
| 4.2 | 2.48 | 2.67 | 2.48 | 0.00 | -0.01 | -0.01 | 0.67 | 0.04 | 0.07 | 0.03 | -0.03 | -0.01 | 1.598 | 0.082 | 3.48 | 5.5 |
| 4.3 | 2.29 | 2.70 | 2.50 | 0.00 | 0.00 | -0.01 | 0.47 | 0.03 | 0.08 | 0.02 | 0.00 | -0.01 | 1.582 | 0.061 | 2.68 | 5.2 |
| 4.4 | 2.38 | 2.72 | 2.51 | 0.00 | 0.00 | 0.00 | 0.31 | 0.03 | 0.08 | 0.01 | 0.01 | -0.02 | 1.593 | 0.045 | 1.99 | 5.3 |
| 4.5 | 2.37 | 2.74 | 2.50 | -0.01 | -0.01 | 0.00 | 0.29 | 0.03 | 0.07 | 0.01 | 0.01 | -0.01 | 1.593 | 0.041 | 1.88 | 5.3 |
| 4.6 | 2.36 | 2.76 | 2.52 | 0.00 | -0.02 | 0.01 | 0.14 | 0.02 | 0.04 | 0.00 | 0.01 | -0.01 | 1.595 | 0.021 | 0.99 | 5.3 |
| 4.7 | 2.48 | 2.78 | 2.55 | 0.00 | -0.02 | 0.00 | 0.04 | 0.01 | 0.03 | 0.00 | 0.00 | 0.00 | 1.614 | 0.008 | 0.38 | 5.5 |
| 4.8 | 2.58 | 2.82 | 2.58 | 0.00 | -0.01 | 0.00 | 0.02 | 0.01 | 0.02 | 0.00 | -0.01 | 0.00 | 1.631 | 0.005 | 0.25 | 5.7 |
| 4.9 | 2.66 | 2.85 | 2.60 | 0.00 | 0.00 | -0.01 | 0.01 | 0.01 | 0.02 | 0.00 | 0.00 | 0.00 | 1.644 | 0.003 | 0.17 | 5.9 |
| 5.0 | 2.72 | 2.89 | 2.64 | 0.00 | 0.00 | -0.01 | 0.01 | 0.00 | 0.01 | 0.00 | 0.00 | 0.00 | 1.658 | 0.002 | 0.10 | 6.1 |
| 5.1 | 2.79 | 2.92 | 2.67 | 0.00 | 0.00 | -0.01 | 0.00 | 0.00 | 0.00 | 0.00 | 0.00 | 0.00 | 1.672 | 0.001 | 0.06 | 6.3 |
| 5.2 | 2.88 | 2.97 | 2.71 | 0.00 | 0.01 | -0.01 | 0.01 | 0.00 | 0.01 | 0.00 | 0.00 | 0.00 | 1.689 | 0.002 | 0.11 | 6.6 |
| 5.3 | 2.96 | 3.01 | 2.75 | 0.00 | 0.02 | -0.02 | 0.09 | 0.00 | 0.01 | -0.01 | 0.03 | 0.00 | 1.705 | 0.011 | 0.59 | 6.8 |
| 5.4 | 2.90 | 3.07 | 2.78 | 0.02 | -0.01 | -0.01 | 0.14 | 0.01 | 0.02 | -0.02 | 0.04 | -0.01 | 1.708 | 0.017 | 0.91 | 6.8 |
| 5.5 | 2.93 | 3.14 | 2.83 | 0.03 | -0.01 | -0.01 | 0.05 | 0.02 | 0.02 | 0.00 | 0.01 | 0.00 | 1.722 | 0.008 | 0.47 | 7.0 |
| 5.6 | 3.06 | 3.22 | 2.89 | 0.03 | 0.01 | -0.01 | 0.05 | 0.08 | 0.03 | 0.01 | 0.02 | 0.01 | 1.748 | 0.016 | 0.91 | 7.4 |
| 5.7 | 3.13 | 3.21 | 2.93 | 0.02 | -0.01 | -0.03 | 0.15 | 0.13 | 0.07 | 0.01 | 0.04 | -0.01 | 1.758 | 0.033 | 1.92 | 7.6 |
| 5.8 | 3.13 | 3.27 | 2.95 | 0.02 | -0.03 | -0.01 | 0.16 | 0.11 | 0.08 | 0.00 | 0.03 | -0.02 | 1.766 | 0.034 | 2.01 | 7.7 |
| 5.9 | 3.20 | 3.33 | 3.03 | 0.05 | -0.04 | -0.01 | 0.19 | 0.17 | 0.10 | 0.02 | 0.03 | 0.00 | 1.786 | 0.043 | 2.58 | 8.0 |
| 6.0 | 3.24 | 3.37 | 3.08 | 0.03 | -0.06 | -0.01 | 0.21 | 0.20 | 0.16 | 0.05 | 0.01 | 0.00 | 1.798 | 0.053 | 3.21 | 8.2 |
| 6.1 | 3.34 | 3.45 | 3.11 | 0.01 | -0.04 | -0.03 | 0.27 | 0.24 | 0.22 | 0.06 | -0.02 | 0.01 | 1.818 | 0.067 | 4.15 | 8.5 |
| 6.2 | 3.34 | 3.52 | 3.12 | -0.03 | 0.00 | -0.05 | 0.37 | 0.38 | 0.27 | 0.03 | 0.01 | -0.02 | 1.826 | 0.093 | 5.83 | 8.6 |
| 6.3 | 3.33 | 3.44 | 3.15 | 0.01 | -0.07 | 0.00 | 0.40 | 0.44 | 0.29 | 0.00 | 0.03 | -0.03 | 1.821 | 0.104 | 6.64 | 8.6 |
| 6.4 | 3.35 | 3.49 | 3.18 | 0.03 | -0.07 | -0.01 | 0.41 | 0.42 | 0.33 | 0.02 | -0.06 | 0.02 | 1.831 | 0.106 | 6.85 | 8.7 |
| 6.5 | 3.40 | 3.57 | 3.25 | 0.04 | 0.00 | -0.05 | 0.42 | 0.49 | 0.39 | 0.04 | -0.07 | -0.01 | 1.849 | 0.117 | 7.74 | 9.0 |
| 6.6 | 3.50 | 3.54 | 3.23 | 0.01 | 0.01 | -0.01 | 0.44 | 0.61 | 0.52 | 0.06 | -0.05 | -0.03 | 1.855 | 0.142 | 9.47 | 9.2 |
| 6.7 | 3.58 | 3.51 | 3.19 | 0.01 | 0.05 | -0.02 | 0.56 | 0.57 | 0.52 | 0.03 | -0.04 | -0.02 | 1.857 | 0.148 | 10.08 | 9.2 |
| 6.8 | 3.58 | 3.64 | 3.21 | 0.05 | 0.03 | 0.01 | 0.67 | 0.58 | 0.58 | 0.04 | 0.03 | -0.02 | 1.872 | 0.163 | 11.25 | 9.5 |
| 6.9 | 3.56 | 3.70 | 3.16 | 0.04 | -0.02 | 0.00 | 0.75 | 0.72 | 0.59 | 0.08 | 0.01 | 0.02 | 1.873 | 0.183 | 12.82 | 9.6 |
| 7.0 | 3.56 | 3.67 | 3.21 | 0.07 | -0.02 | -0.03 | 0.76 | 0.80 | 0.58 | 0.08 | -0.02 | 0.02 | 1.874 | 0.190 | 13.51 | 9.6 |
| 7.1 | 3.62 | 3.72 | 3.23 | 0.09 | -0.02 | -0.04 | 0.81 | 0.78 | 0.62 | 0.15 | -0.04 | 0.02 | 1.887 | 0.195 | 14.02 | 9.8 |
| 7.2 | 3.68 | 3.92 | 3.25 | 0.09 | 0.01 | -0.07 | 0.90 | 0.92 | 0.63 | 0.26 | -0.05 | 0.01 | 1.914 | 0.213 | 15.57 | 10.3 |
| 7.3 | 3.70 | 3.88 | 3.31 | -0.07 | 0.02 | -0.10 | 1.03 | 1.28 | 0.66 | 0.39 | -0.07 | -0.04 | 1.923 | 0.257 | 19.04 | 10.7 |
| 7.4 | 3.66 | 3.58 | 3.34 | -0.28 | 0.10 | -0.06 | 1.16 | 1.42 | 0.72 | 0.35 | -0.09 | -0.10 | 1.900 | 0.290 | 21.72 | 10.7 |
| 7.5 | 3.55 | 3.38 | 3.41 | -0.40 | 0.17 | 0.00 | 1.18 | 1.22 | 0.72 | 0.17 | 0.02 | -0.11 | 1.877 | 0.277 | 21.07 | 10.2 |
| 7.6 | 3.61 | 3.52 | 3.55 | -0.35 | 0.09 | 0.08 | 1.15 | 1.06 | 0.84 | 0.02 | 0.15 | -0.07 | 1.906 | 0.267 | 20.54 | 10.5 |
| 7.7 | 3.68 | 3.67 | 3.57 | -0.31 | -0.04 | 0.07 | 1.23 | 1.08 | 1.02 | -0.02 | 0.10 | -0.01 | 1.929 | 0.288 | 22.47 | 10.9 |
| 7.8 | 3.71 | 3.87 | 3.57 | -0.28 | 0.00 | 0.06 | 1.35 | 1.16 | 1.21 | -0.06 | 0.02 | 0.01 | 1.953 | 0.317 | 25.09 | 11.4 |
| 7.9 | 3.71 | 3.96 | 3.44 | -0.28 | 0.02 | 0.07 | 1.42 | 1.41 | 1.38 | -0.10 | 0.09 | 0.05 | 1.957 | 0.358 | 28.68 | 11.8 |
| 8.0 | 3.81 | 3.96 | 3.30 | -0.24 | -0.11 | 0.06 | 1.56 | 1.60 | 1.41 | -0.15 | 0.09 | 0.11 | 1.960 | 0.388 | 31.49 | 12.0 |
| 8.1 | 3.74 | 3.87 | 3.23 | -0.14 | -0.10 | -0.01 | 1.81 | 1.81 | 1.40 | -0.18 | -0.06 | 0.18 | 1.949 | 0.430 | 35.29 | 12.2 |
| 8.2 | 3.57 | 3.81 | 3.21 | -0.07 | -0.02 | -0.11 | 1.92 | 1.78 | 1.39 | -0.05 | -0.08 | 0.17 | 1.929 | 0.440 | 36.54 | 12.0 |
| 8.3 | 3.49 | 3.98 | 3.26 | -0.20 | 0.01 | -0.17 | 1.90 | 1.89 | 1.39 | 0.08 | -0.10 | 0.15 | 1.942 | 0.444 | 37.37 | 12.3 |
| 8.4 | 3.57 | 4.19 | 3.35 | -0.42 | 0.13 | -0.30 | 1.92 | 2.07 | 1.53 | 0.01 | -0.14 | 0.15 | 1.980 | 0.465 | 39.59 | 12.9 |
| 8.5 | 3.69 | 4.47 | 3.25 | -0.59 | 0.26 | -0.46 | 2.27 | 2.91 | 1.76 | -0.25 | 0.01 | -0.09 | 2.032 | 0.569 | 49.03 | 14.4 |
| 8.6 | 3.24 | 3.55 | 3.07 | -0.38 | 0.18 | -0.26 | 2.67 | 3.79 | 1.80 | -0.65 | 0.19 | -0.37 | 1.946 | 0.707 | 61.65 | 15.0 |
| 8.7 | 2.80 | 2.55 | 3.00 | -0.04 | 0.05 | -0.01 | 2.43 | 3.59 | 1.79 | -0.63 | 0.23 | -0.34 | 1.816 | 0.717 | 63.23 | 14.1 |
| 8.8 | 2.83 | 2.11 | 2.95 | 0.08 | -0.04 | 0.10 | 2.17 | 3.04 | 1.85 | -0.52 | 0.18 | -0.21 | 1.754 | 0.670 | 59.80 | 13.1 |
| 8.9 | 2.91 | 2.06 | 2.80 | 0.18 | -0.06 | 0.11 | 2.23 | 2.70 | 1.88 | -0.49 | 0.14 | -0.11 | 1.737 | 0.653 | 58.90 | 12.6 |
| 9.0 | 2.82 | 2.00 | 2.74 | 0.31 | -0.07 | 0.07 | 2.30 | 2.48 | 1.79 | -0.39 | 0.12 | -0.04 | 1.712 | 0.640 | 58.35 | 12.2 |
| 9.1 | 2.72 | 1.98 | 2.75 | 0.36 | -0.10 | 0.03 | 2.29 | 2.27 | 1.78 | -0.21 | 0.12 | -0.04 | 1.695 | 0.624 | 57.53 | 11.8 |
| 9.2 | 2.66 | 2.06 | 2.77 | 0.29 | -0.12 | 0.02 | 2.29 | 2.12 | 1.83 | -0.07 | 0.08 | -0.02 | 1.695 | 0.613 | 57.12 | 11.4 |
| 9.3 | 2.60 | 2.09 | 2.68 | 0.19 | -0.13 | -0.02 | 2.25 | 2.07 | 1.90 | -0.03 | 0.07 | -0.02 | 1.683 | 0.616 | 58.06 | 11.3 |
| 9.4 | 2.62 | 2.11 | 2.62 | 0.13 | -0.14 | -0.04 | 2.27 | 1.97 | 1.85 | -0.06 | 0.03 | -0.04 | 1.677 | 0.605 | 57.65 | 11.0 |
| 9.5 | 2.50 | 2.20 | 2.64 | 0.14 | -0.13 | -0.05 | 2.32 | 1.93 | 1.85 | -0.10 | 0.02 | -0.08 | 1.677 | 0.606 | 58.35 | 11.0 |
| 9.6 | 2.46 | 2.25 | 2.62 | 0.17 | -0.17 | -0.01 | 2.24 | 1.97 | 1.92 | -0.06 | 0.00 | -0.09 | 1.678 | 0.609 | 59.22 | 11.1 |
| 9.7 | 2.46 | 2.24 | 2.54 | 0.14 | -0.14 | -0.02 | 2.27 | 2.00 | 1.97 | -0.04 | -0.08 | -0.10 | 1.673 | 0.621 | 61.05 | 11.2 |
| 9.8 | 2.42 | 2.22 | 2.46 | 0.14 | -0.10 | 0.03 | 2.28 | 2.02 | 1.96 | -0.05 | -0.07 | -0.13 | 1.662 | 0.627 | 62.28 | 11.1 |
| 9.9 | 2.42 | 2.19 | 2.43 | 0.16 | -0.10 | 0.08 | 2.29 | 2.01 | 1.91 | -0.04 | -0.09 | -0.09 | 1.654 | 0.625 | 62.73 | 11.0 |
| 10.0 | 2.40 | 2.19 | 2.49 | 0.16 | -0.08 | 0.08 | 2.38 | 1.99 | 1.90 | 0.02 | -0.14 | -0.05 | 1.660 | 0.630 | 63.83 | 11.2 |
| 10.1 | 2.24 | 2.20 | 2.52 | 0.10 | 0.01 | 0.06 | 2.46 | 2.00 | 2.00 | 0.04 | -0.17 | -0.03 | 1.656 | 0.650 | 66.51 | 11.5 |
| 10.2 | 2.10 | 2.21 | 2.46 | 0.06 | 0.08 | 0.06 | 2.37 | 2.03 | 2.14 | 0.01 | -0.12 | -0.04 | 1.642 | 0.664 | 68.62 | 11.5 |
| 10.3 | 2.09 | 2.20 | 2.29 | 0.06 | 0.10 | 0.09 | 2.29 | 2.06 | 2.20 | -0.02 | -0.04 | -0.04 | 1.626 | 0.671 | 70.09 | 11.5 |
| 10.4 | 2.10 | 2.16 | 2.15 | 0.09 | 0.07 | 0.14 | 2.28 | 2.11 | 2.13 | -0.03 | 0.01 | 0.03 | 1.611 | 0.675 | 71.12 | 11.4 |
| 10.5 | 2.09 | 2.13 | 2.12 | 0.09 | 0.04 | 0.07 | 2.30 | 2.11 | 2.06 | -0.02 | 0.03 | 0.13 | 1.602 | 0.672 | 71.53 | 11.3 |
| 10.6 | 2.10 | 2.10 | 2.17 | 0.09 | 0.01 | -0.02 | 2.32 | 2.15 | 2.03 | -0.04 | 0.04 | 0.12 | 1.606 | 0.675 | 72.52 | 11.4 |
| 10.7 | 2.05 | 2.07 | 2.16 | 0.13 | -0.02 | -0.08 | 2.45 | 2.14 | 2.14 | -0.03 | 0.01 | 0.09 | 1.606 | 0.697 | 75.64 | 11.8 |
| 10.8 | 1.84 | 2.09 | 2.05 | 0.14 | 0.00 | -0.11 | 2.49 | 2.15 | 2.18 | 0.02 | 0.00 | 0.03 | 1.583 | 0.718 | 78.65 | 12.0 |
| 10.9 | 1.70 | 2.12 | 1.94 | 0.12 | -0.02 | -0.09 | 2.34 | 2.28 | 2.16 | 0.05 | 0.02 | -0.02 | 1.563 | 0.723 | 79.86 | 11.9 |
| 11.0 | 1.73 | 1.93 | 1.91 | 0.10 | -0.03 | -0.08 | 2.22 | 2.47 | 2.14 | 0.07 | -0.03 | -0.04 | 1.548 | 0.735 | 81.96 | 12.0 |
| 11.1 | 1.77 | 1.63 | 1.80 | 0.04 | 0.03 | -0.05 | 2.23 | 2.37 | 2.17 | 0.08 | -0.03 | -0.06 | 1.512 | 0.745 | 83.80 | 11.9 |
| 11.2 | 1.70 | 1.63 | 1.71 | 0.02 | 0.03 | -0.03 | 2.21 | 2.14 | 2.04 | 0.04 | 0.02 | -0.01 | 1.482 | 0.718 | 81.54 | 11.2 |
| 11.3 | 1.76 | 1.72 | 1.78 | -0.02 | 0.01 | -0.10 | 2.11 | 2.13 | 1.98 | 0.02 | 0.04 | -0.02 | 1.495 | 0.694 | 79.51 | 10.8 |
| 11.4 | 1.86 | 1.68 | 1.78 | 0.01 | -0.03 | -0.10 | 2.21 | 2.21 | 2.04 | -0.07 | 0.06 | -0.08 | 1.511 | 0.713 | 82.34 | 11.3 |
| 11.5 | 1.80 | 1.58 | 1.70 | 0.10 | -0.07 | -0.09 | 2.34 | 2.20 | 2.06 | -0.06 | 0.02 | -0.09 | 1.494 | 0.736 | 85.82 | 11.6 |
| 11.6 | 1.69 | 1.52 | 1.64 | 0.12 | -0.05 | -0.08 | 2.39 | 2.14 | 2.01 | -0.01 | -0.02 | -0.15 | 1.471 | 0.741 | 87.09 | 11.6 |
| 11.7 | 1.61 | 1.47 | 1.64 | 0.13 | -0.02 | -0.02 | 2.43 | 2.10 | 1.99 | 0.02 | -0.03 | -0.20 | 1.460 | 0.745 | 88.38 | 11.6 |
| 12.0 | 1.14 | 1.50 | 1.50 | 0.02 | -0.04 | 0.15 | 2.18 | 1.96 | 1.96 | 0.08 | -0.04 | -0.03 | 1.385 | 0.734 | 89.23 | 11.1 |
| 12.5 | 1.16 | 1.53 | 1.47 | 0.01 | 0.02 | 0.01 | 1.90 | 1.87 | 1.69 | 0.02 | -0.03 | 0.01 | 1.355 | 0.672 | 85.08 | 9.7 |
| 13.0 | 1.37 | 1.39 | 1.48 | 0.06 | 0.01 | 0.05 | 1.71 | 1.82 | 1.63 | -0.03 | 0.02 | 0.00 | 1.349 | 0.637 | 83.92 | 8.9 |
| 13.5 | 1.37 | 1.33 | 1.46 | 0.10 | -0.02 | -0.04 | 1.84 | 1.99 | 1.81 | 0.00 | -0.02 | -0.02 | 1.365 | 0.689 | 94.21 | 10.0 |
| 14.0 | 1.54 | 1.10 | 1.27 | 0.05 | -0.03 | -0.03 | 2.16 | 1.96 | 1.84 | 0.02 | -0.02 | -0.08 | 1.355 | 0.732 | 103.85 | 10.9 |
| 14.5 | 0.81 | 1.02 | 1.11 | 0.02 | 0.03 | 0.00 | 1.95 | 1.78 | 1.74 | 0.03 | 0.01 | 0.00 | 1.236 | 0.738 | 108.49 | 10.9 |
| 15.0 | 0.82 | 0.98 | 1.14 | 0.04 | 0.05 | -0.04 | 1.86 | 1.76 | 1.78 | 0.04 | -0.03 | 0.04 | 1.230 | 0.731 | 111.20 | 10.7 |
| 15.5 | 0.71 | 0.95 | 0.99 | 0.08 | 0.05 | -0.02 | 1.97 | 1.76 | 1.70 | 0.17 | 0.00 | -0.07 | 1.204 | 0.752 | 118.18 | 11.2 |
| 16.0 | 0.49 | 0.67 | 1.16 | -0.09 | -0.03 | 0.19 | 1.81 | 1.92 | 1.80 | 0.11 | -0.03 | -0.08 | 1.177 | 0.784 | 127.08 | 12.5 |
| 16.5 | 0.40 | 0.62 | 0.08 | -0.09 | 0.13 | 0.11 | 1.97 | 1.86 | 2.12 | 0.22 | -0.14 | 0.19 | 1.091 | 0.909 | 151.93 | 16.1 |
| 17.0 | 0.32 | 0.48 | 0.43 | -0.11 | 0.04 | -0.03 | 1.39 | 1.42 | 1.28 | 0.00 | 0.02 | -0.07 | 0.956 | 0.711 | 122.50 | 11.8 |
| 17.5 | 0.26 | 0.50 | 0.44 | -0.05 | 0.02 | 0.04 | 1.27 | 1.38 | 1.25 | 0.04 | -0.05 | -0.01 | 0.939 | 0.693 | 122.92 | 11.5 |
| 18.0 | 0.33 | 0.39 | 0.35 | -0.07 | 0.09 | 0.01 | 1.12 | 1.28 | 1.13 | 0.02 | 0.03 | 0.03 | 0.891 | 0.660 | 120.50 | 11.3 |
| 18.5 | 0.45 | 0.52 | 0.49 | -0.05 | 0.06 | -0.01 | 1.02 | 1.17 | 1.00 | 0.02 | 0.04 | 0.01 | 0.910 | 0.583 | 109.37 | 8.8 |
| 19.0 | 0.49 | 0.49 | 0.56 | -0.09 | 0.02 | -0.01 | 1.05 | 1.15 | 0.95 | -0.04 | 0.06 | 0.00 | 0.917 | 0.573 | 110.36 | 8.4 |
| 19.5 | 0.41 | 0.44 | 0.54 | -0.06 | 0.02 | -0.03 | 0.97 | 1.13 | 0.94 | -0.08 | 0.08 | -0.03 | 0.887 | 0.570 | 112.61 | 8.7 |
| 20.0 | 0.43 | 0.37 | 0.54 | -0.02 | -0.04 | -0.01 | 0.88 | 1.06 | 0.91 | -0.07 | 0.05 | -0.07 | 0.865 | 0.549 | 111.33 | 8.5 |
| 20.5 | 0.46 | 0.33 | 0.53 | 0.00 | -0.05 | 0.01 | 0.90 | 0.98 | 0.88 | -0.07 | 0.07 | -0.03 | 0.855 | 0.539 | 112.03 | 8.4 |
| 21.0 | 0.39 | 0.29 | 0.50 | 0.02 | -0.03 | 0.03 | 0.80 | 0.88 | 0.84 | -0.04 | 0.01 | -0.03 | 0.812 | 0.517 | 109.99 | 8.6 |
| 21.5 | 0.43 | 0.31 | 0.52 | 0.03 | -0.02 | 0.06 | 0.70 | 0.72 | 0.73 | -0.03 | 0.01 | 0.01 | 0.790 | 0.454 | 99.02 | 7.5 |
| 22.0 | 0.45 | 0.37 | 0.55 | 0.04 | -0.03 | 0.04 | 0.63 | 0.70 | 0.68 | -0.01 | 0.00 | -0.01 | 0.795 | 0.420 | 93.61 | 6.6 |
| 22.5 | 0.49 | 0.42 | 0.53 | 0.01 | -0.04 | 0.04 | 0.66 | 0.60 | 0.66 | 0.00 | 0.02 | 0.01 | 0.801 | 0.400 | 91.14 | 5.9 |
| 23.0 | 0.50 | 0.48 | 0.58 | 0.01 | -0.02 | 0.04 | 0.60 | 0.54 | 0.59 | -0.01 | -0.02 | 0.00 | 0.803 | 0.357 | 83.24 | 5.0 |
| 23.5 | 0.56 | 0.51 | 0.62 | 0.00 | -0.02 | 0.01 | 0.56 | 0.54 | 0.58 | 0.01 | -0.02 | 0.01 | 0.822 | 0.339 | 80.72 | 4.3 |
| 24.0 | 0.57 | 0.54 | 0.64 | 0.00 | -0.01 | 0.01 | 0.53 | 0.51 | 0.55 | 0.01 | -0.02 | 0.00 | 0.828 | 0.322 | 78.21 | 3.9 |
| 24.5 | 0.61 | 0.59 | 0.69 | 0.00 | -0.02 | 0.02 | 0.50 | 0.49 | 0.54 | -0.02 | 0.00 | 0.00 | 0.850 | 0.300 | 74.61 | 3.3 |

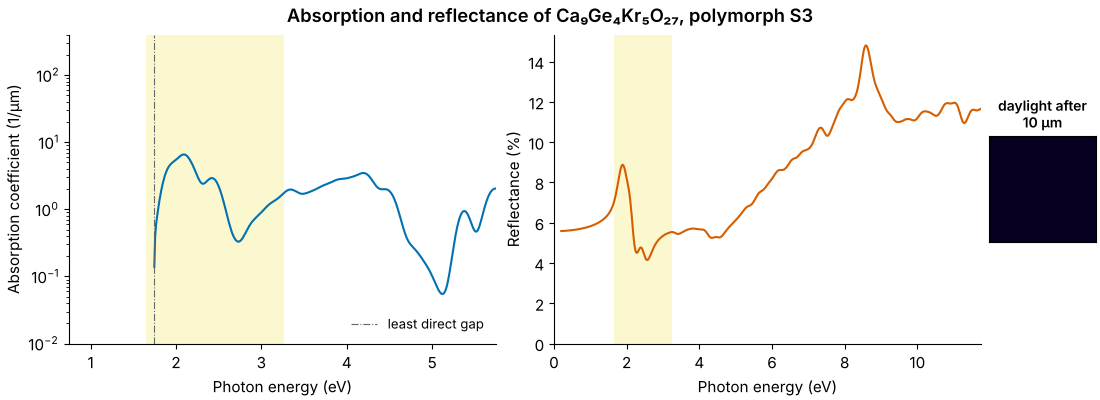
The absorption coefficient of the mean permittivity (left), and the reflectance face on as a mean over polarisations, smoothed by 0.05 eV (middle), moved up by 0.97 eV to HSE06's gap. Yellow marks the visible range. The square is the colour of daylight after 10 µm of the crystal, with no loss to reflection.

Daylight that has passed 10 µm of the crystal has the CIELAB coordinates L* 1, a* 11, b* -19, which is dark blue. With no shift it has L* 1, a* 7, b* 2, which is black. Daylight and the eye are the CIE's standards, D65 and the observer of 1931.

These are the most prominent peaks of the mean ε₂ between bands below 12 eV, after smoothing by 0.1 eV. The shares are those of the transitions within 0.25 eV of each, by the shells on which they start and end.

| Energy (eV) | ε₂ | Largest shares |
| --- | --- | --- |
| 2.04 | 0.85 | O p → O p 93% |
| 4.12 | 0.24 | O p → O p 85% |
| 8.66 | 2.56 | O p → Ca d 38% and O p → O p 36% |

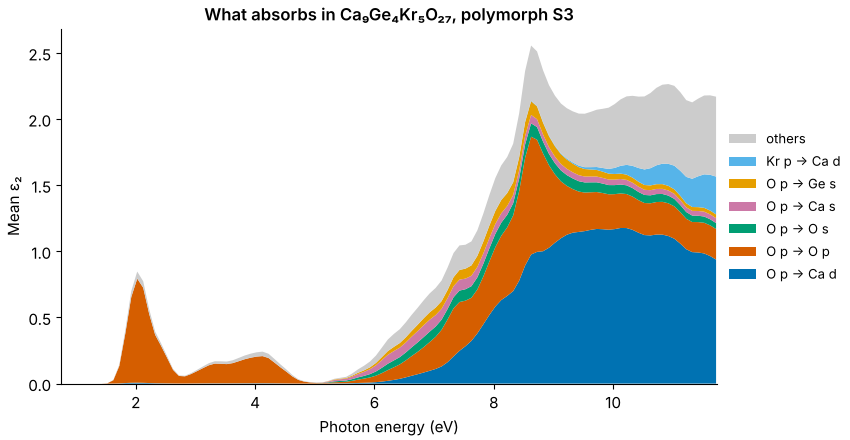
The mean ε₂, moved up by 0.97 eV to HSE06's gap, smoothed by 0.1 eV and split by the shells on which its transitions start and end. The shares are those at the coarser mesh's points, by the states' weights in the atoms' spheres.

#### Energy loss and films

A fast electron loses energy in proportion to −Im(1/ε), which peaks at a plasmon, where ε₁ passes through zero. A peak at which ε₁ stays far from zero comes from transitions between bands, and the main plasmon can lie above the range shown. Local fields, which are left out, move such peaks, and transitions above 30 eV count here only by their static part.

A free-standing film of thickness d passes the share |(1 − r²) e^(iδ) / (1 − r² e^(2iδ))|² of the light, with r = (√ε − 1)/(√ε + 1) and δ = 2π √ε d/λ. The table gives it in %, for the mean permittivity.

| Wavelength (nm) | 50 nm | 200 nm | 1000 nm |
| --- | --- | --- | --- |
| 193 | 66.8 | 21.1 | 0.1 |
| 248 | 82.5 | 81.6 | 73.8 |
| 355 | 74.5 | 66.0 | 16.5 |
| 405 | 77.7 | 67.0 | 31.0 |
| 486 | 83.0 | 69.8 | 23.3 |
| 589 | 61.6 | 25.1 | 0.1 |
| 656 | 65.1 | 41.7 | 2.0 |
| 1064 | 94.5 | 81.1 | 97.8 |
| 1550 | 97.4 | 80.5 | 97.5 |
| 2500 | 99.0 | 88.2 | 85.9 |

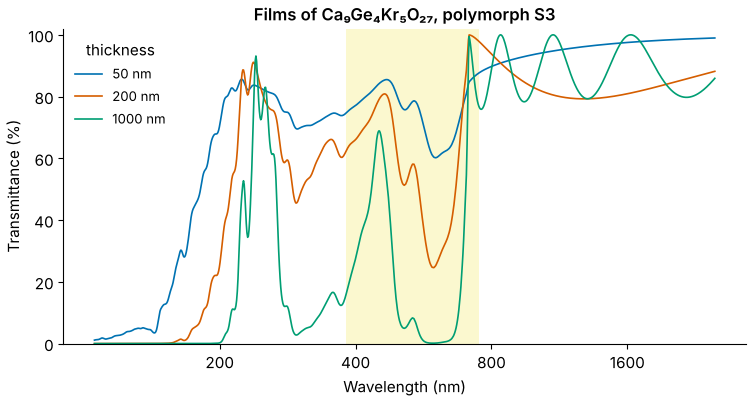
The transmittance of free-standing films of fine grains, with their interference fringes, moved up by 0.97 eV to HSE06's gap. Yellow marks the visible range.

#### Refractive index

Under the gap the principal indices are the roots of the tensor's eigenvalues, and the birefringence is the greatest less the least. The lattice's part, which lowers the index in the infrared, is left out.

| Wavelength (nm) | Least | Middle | Greatest | Mean | Birefringence |
| --- | --- | --- | --- | --- | --- |
| 1064 | 1.557 | 1.649 | 1.726 | 1.644 | 0.169 |
| 1550 | 1.552 | 1.634 | 1.698 | 1.628 | 0.146 |
| 2500 | 1.550 | 1.628 | 1.686 | 1.621 | 0.136 |
| 5000 | 1.549 | 1.625 | 1.682 | 1.619 | 0.133 |

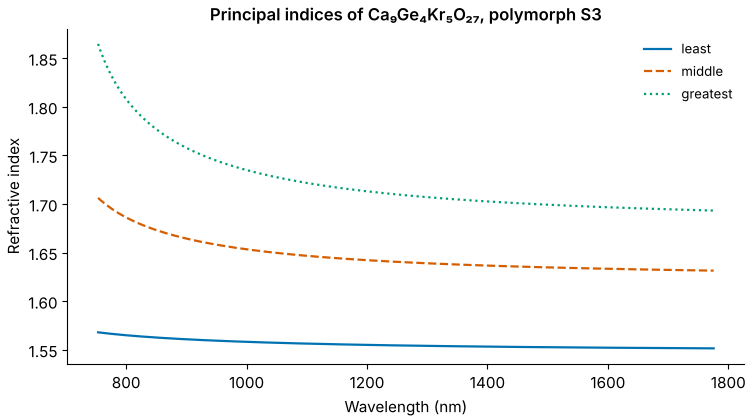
The three principal refractive indices where the crystal doesn't absorb by direct transitions, moved up by 0.97 eV to HSE06's gap. The lattice's part is left out.

Up to 1.31 eV the mean permittivity fits Sellmeier's form n² = 2.3949 + 0.2250 λ²/(λ² − 0.31587), with λ in µm, and misses by 1.3e-04 as a root mean square. From it come the group index, n − λ dn/dλ, and the dispersion of the group velocity, λ³/(2πc²) d²n/dλ². The lattice's part, which turns the dispersion negative in the infrared, is left out.

| Wavelength (nm) | Index | Group index | Dispersion (fs²/mm) |
| --- | --- | --- | --- |
| 1064 | 1.645 | 1.719 | 623 |
| 1550 | 1.629 | 1.653 | 237 |
| 2500 | 1.622 | 1.630 | 110 |

#### As a solar absorber

A film of thickness d with a mirror behind it absorbs the share 1 − exp(−2αd) of each energy in the standard spectrum AM1.5G (ASTM G173, 1000 W/m²), which gives its short-circuit current J. Its dark current is taken as the emission of a perfect absorber with its gap of 1.7169 eV, without spin–orbit coupling, at 300 K: J₀ = 2πq (kT)³ (x² + 2x + 2) exp(−x)/(h³c²) = 1.79e-23 mA/cm², with q the electron's charge and x the gap over kT. So a weak edge lowers the current, and isn't allowed to raise the open-circuit voltage, V = kT ln(J/J₀ + 1)/q. The efficiency is the greatest power on the diode's curve, J × V × the fill factor, over the sunlight's. All the sunlight above the gap would give 22.0 mA/cm² and 28.7%, which is Shockley and Queisser's limit. Defects, reflection and transport are left out.

| Thickness (nm) | J (mA/cm²) | Share of the light above the gap (%) | V (V) | Fill factor | Efficiency (%) |
| --- | --- | --- | --- | --- | --- |
| 50 | 5.07 | 23 | 1.396 | 0.909 | 6.4 |
| 100 | 8.50 | 39 | 1.409 | 0.910 | 10.9 |
| 200 | 12.60 | 57 | 1.420 | 0.910 | 16.3 |
| 500 | 17.16 | 78 | 1.428 | 0.911 | 22.3 |
| 1000 | 19.28 | 88 | 1.431 | 0.911 | 25.1 |
| 2000 | 20.50 | 93 | 1.432 | 0.911 | 26.7 |
| 5000 | 21.11 | 96 | 1.433 | 0.911 | 27.5 |

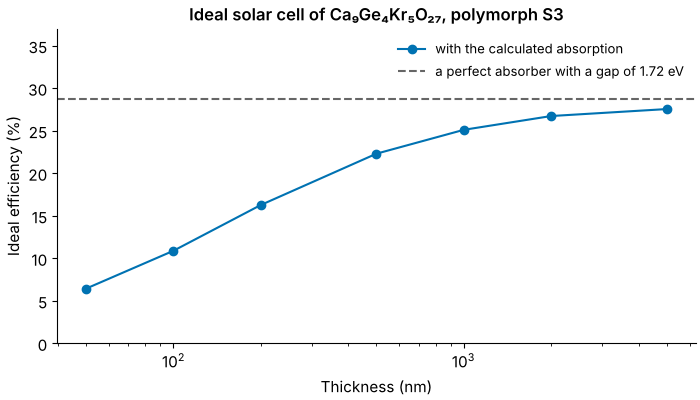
An ideal solar cell's efficiency against the film's thickness, with two passes of the light and a perfect absorber's dark current.

#### Error bars

Each value was found again from the coarser mesh's spectrum, and with the gap raised by its own error bar. Its error bar is the root of the sum of the two changes' squares. That covers the sampling of the Brillouin zone alone, and not along a₃, where both meshes have the same count. The last column has each value with r²SCAN+rVV10's own gap, and so shows how much it hangs on the functional. Neither covers excitons, local fields or the lattice's motion.

|  | Finer mesh | Coarser mesh | Gap raised by its error bar | ± | With no shift |
| --- | --- | --- | --- | --- | --- |
| Mean electronic permittivity after the shift | 2.620 | 2.620 | 2.619 | 0.001 | 2.889 |
| Least principal permittivity | 2.398 | 2.398 | 2.398 | 0.001 | 2.543 |
| Greatest principal permittivity | 2.823 | 2.824 | 2.822 | 0.001 | 3.225 |
| Mean index at 1064 nm | 1.6438 | 1.6440 | 1.6433 | 0.0005 | – |
| Birefringence at 1064 nm without local fields | 0.1688 | 0.1690 | 0.1683 | 0.0006 | – |
| Energy at which absorption first reaches 1 per µm (eV) | 1.790 | 1.790 | 1.795 | 0.005 | 0.861 |
| Absorption 0.5 eV above the least direct gap (1/µm) | 3.24 | 3.29 | 3.24 | 0.05 | 1.78 |
| Absorption 1 eV above the least direct gap (1/µm) | 0.33 | 0.38 | 0.33 | 0.05 | 0.21 |
| Ideal solar efficiency of a 500 nm film (%) | 22.30 | 22.34 | 22.26 | 0.06 | 15.39 |
| Ideal solar efficiency of a 2 µm film (%) | 26.73 | 26.76 | 26.69 | 0.05 | 21.90 |
| Solar limit of a perfect absorber with the same gap (%) | 28.72 | 28.72 | 28.65 | 0.07 | 24.83 |
| Reflectance at 589 nm (%) | 7.35 | 7.39 | 7.44 | 0.10 | 5.88 |

The error bar of HSE06's gaps is the 0.0046 eV between its two meshes, and covers the mesh alone.

#### Limits

The shift rests on HSE06. Another hybrid can give another gap, which the error bars don't cover.

Local fields differ between the axes, so they can change the birefringence by far more than its error bar here. A self-consistent response to a field includes them, and this spectrum doesn't.

Gaussians at a few k-points give the absorption just above the edge as separate bumps, and what they spill under the least direct gap is cut from ε₂ but kept in ε₁. So the onset and any thin film's efficiency are rough.

Transitions within an open shell (d–d or f–f), which are weak but can set a crystal's colour, aren't described by independent electrons. Nor are the multiplets and the pull of a hole left in such a shell, so an edge that starts on one is rough.



Further known sources of error: the limited number of empty bands.

## Carrier masses of Ca9Ge4Kr5O27 (S3)

The bands are VASP's, in r²SCAN, with a Hubbard U where the polymorph has one.

The values are those of state S3, which stands for the polymorph.

### The bands

The cell, in Å, is the one relaxed in r²SCAN+rVV10, with 45 atoms. Tensors below are in its Cartesian frame, directions in square brackets are the nearest short multiples of its vectors, within 8°, and k-points are fractions of its reciprocal vectors.

```
    5.7853    -0.0020    -0.1093
   -0.2038     8.2866     0.0362
   -2.9551    -3.5586    17.1373
```

The density was found in r²SCAN without spin–orbit coupling, in VASP, with plane waves to 500 eV on a 5×3×2 mesh. rVV10, which serves the forces, is left out. No Hubbard term is added. The moments were started parallel, which needn't be the lowest order, with a net 8 μB. The cell ended with 6.0 μB, so some have changed size or turned. That state is kept at every temperature. That parts the two spins' edges by 645 meV for holes and 139 meV for electrons. Once heat disorders the moments both spins would count alike, which can double a band's effective density of states and add up to (k/e) ln 2 to the size of its Seebeck coefficient.

VASP printed these iterations, with the energy, its change and the residuals:

```
       N       E                     dE             d eps       ncg     rms          rms(c)
DAV:   1     0.767480977758E+04    0.76748E+04   -0.13017E+05 17040   0.251E+03
DAV:   2     0.156340565674E+04   -0.61114E+04   -0.58782E+04 16470   0.102E+03
DAV:   3    -0.287162599492E+03   -0.18506E+04   -0.17614E+04 21340   0.453E+02
DAV:   4    -0.606277919479E+03   -0.31912E+03   -0.30781E+03 23630   0.231E+02
DAV:   5    -0.636699596196E+03   -0.30422E+02   -0.29456E+02 24700   0.784E+01
DAV:   6    -0.639361760914E+03   -0.26622E+01   -0.26182E+01 24940   0.218E+01    0.679E+01
DAV:   7    -0.485258902202E+03    0.15410E+03   -0.59997E+01 23240   0.527E+01    0.479E+01
DAV:   8    -0.476157705907E+03    0.91012E+01   -0.90658E+01 24980   0.286E+01    0.425E+01
DAV:   9    -0.470256812020E+03    0.59009E+01   -0.37849E+01 26310   0.251E+01    0.345E+01
DAV:  10    -0.470278222212E+03   -0.21410E-01   -0.61315E+00 23610   0.111E+01    0.318E+01
DAV:  11    -0.469467104217E+03    0.81112E+00   -0.74355E+00 23710   0.766E+00    0.251E+01
DAV:  12    -0.468948313606E+03    0.51879E+00   -0.81287E+00 23700   0.657E+00    0.145E+01
DAV:  13    -0.468754641800E+03    0.19367E+00   -0.22488E+00 23080   0.779E+00    0.769E+00
DAV:  14    -0.469075812292E+03   -0.32117E+00   -0.57106E-01 22430   0.302E+00    0.610E+00
DAV:  15    -0.469203413376E+03   -0.12760E+00   -0.50978E-01 22610   0.265E+00    0.377E+00
DAV:  16    -0.469010480898E+03    0.19293E+00   -0.33343E-01 23730   0.298E+00    0.291E+00
DAV:  17    -0.468986008963E+03    0.24472E-01   -0.11511E-01 22200   0.117E+00    0.244E+00
DAV:  18    -0.468828329372E+03    0.15768E+00   -0.11737E-01 22370   0.221E+00    0.139E+00
DAV:  19    -0.468733782976E+03    0.94546E-01   -0.10961E-01 24000   0.158E+00    0.107E+00
DAV:  20    -0.468663939845E+03    0.69843E-01   -0.84309E-02 24640   0.160E+00    0.635E-01
DAV:  21    -0.468586366356E+03    0.77573E-01   -0.82843E-02 23370   0.173E+00    0.653E-01
DAV:  22    -0.468555709355E+03    0.30657E-01   -0.77987E-02 23100   0.158E+00    0.481E-01
DAV:  23    -0.468551819684E+03    0.38897E-02   -0.40049E-02 23850   0.813E-01    0.437E-01
DAV:  24    -0.468547562481E+03    0.42572E-02   -0.84563E-03 22260   0.499E-01    0.330E-01
DAV:  25    -0.468543866342E+03    0.36961E-02   -0.67851E-03 21360   0.533E-01    0.201E-01
DAV:  26    -0.468543230813E+03    0.63553E-03   -0.56411E-03 22830   0.314E-01    0.160E-01
DAV:  27    -0.468543224404E+03    0.64098E-05   -0.10545E-03 18910   0.130E-01    0.155E-01
DAV:  28    -0.468542997509E+03    0.22689E-03   -0.51834E-04 17150   0.157E-01    0.758E-02
DAV:  29    -0.468542867212E+03    0.13030E-03   -0.86708E-04 19120   0.131E-01    0.408E-02
DAV:  30    -0.468542900201E+03   -0.32989E-04   -0.21346E-04 13490   0.779E-02    0.299E-02
DAV:  31    -0.468542900651E+03   -0.44968E-06   -0.65614E-05 11210   0.551E-02
   1 F= -.46854290E+03 E0= -.46854290E+03  d E =-.906821E-15  mag=     6.0002
```

Transport needs the bands' slopes within a few kT of each edge, which a uniform mesh smooths over where a valley is narrow. So the levels were found on an 8×6×4 mesh. No band bends sharply enough near an edge to need a finer spacing there. The mesh has 100 distinct k-points. 15 valence and 8 conduction levels come within 1.2 eV of the edges, and BoltzTraP2 fitted each by a Fourier series that reaches 126 Å in real space. The density, the levels and the fit took 3043 s on 60 CPUs (AMD EPYC).

These are the levels in eV that VASP returned at those k-points, beginning with the nearest to either edge. V1 is the highest valence level and C1 the lowest conduction level.

| k | V3 | V2 | V1 | C1 | C2 | C3 |
| --- | --- | --- | --- | --- | --- | --- |
| (0.5, 0.5, 0.5) | 0.8053 | 0.9423 | 1.6299 | 2.4058 | 2.5181 | 2.5911 |
| (0, 0, 0.5) | 0.9796 | 0.9846 | 1.5781 | 2.3795 | 2.5807 | 2.6104 |
| (0.5, 0.5, 0) | 0.8056 | 0.9423 | 1.6298 | 2.4057 | 2.5181 | 2.5911 |
| (0.5, 0.5, 0.25) | 0.8054 | 0.9423 | 1.6298 | 2.4057 | 2.5181 | 2.5911 |
| (0, 0, 0) | 0.9806 | 0.9852 | 1.5782 | 2.3796 | 2.5807 | 2.6104 |
| (0, 0, 0.25) | 0.9801 | 0.9849 | 1.5781 | 2.3796 | 2.5808 | 2.6104 |
| (0.5, 0.333, 0) | 0.8039 | 0.9425 | 1.6295 | 2.4064 | 2.5232 | 2.5913 |
| (0.5, 0.333, 0.25) | 0.8040 | 0.9425 | 1.6295 | 2.4065 | 2.5232 | 2.5913 |
| (0.5, 0.333, 0.5) | 0.8039 | 0.9425 | 1.6295 | 2.4066 | 2.5233 | 2.5914 |
| (0.5, 0.333, −0.25) | 0.8037 | 0.9424 | 1.6295 | 2.4065 | 2.5233 | 2.5914 |
| (0, 0.167, 0.5) | 0.9724 | 0.9773 | 1.5769 | 2.3803 | 2.5800 | 2.6055 |
| (0, 0.167, 0) | 0.9732 | 0.9777 | 1.5770 | 2.3804 | 2.5799 | 2.6055 |
| (0, 0.167, −0.25) | 0.9731 | 0.9777 | 1.5770 | 2.3804 | 2.5800 | 2.6055 |
| (0.5, 0.167, 0) | 0.8047 | 0.9427 | 1.6289 | 2.4080 | 2.5337 | 2.5920 |
| (0.5, 0.167, 0.25) | 0.8049 | 0.9428 | 1.6289 | 2.4081 | 2.5337 | 2.5920 |
| (0.5, 0.167, 0.5) | 0.8051 | 0.9428 | 1.6289 | 2.4082 | 2.5339 | 2.5921 |
| (0, 0.167, 0.25) | 0.9727 | 0.9774 | 1.5770 | 2.3805 | 2.5801 | 2.6056 |
| (0.5, 0.167, −0.25) | 0.8048 | 0.9427 | 1.6288 | 2.4082 | 2.5338 | 2.5921 |
| (0.5, 0, 0) | 0.8061 | 0.9429 | 1.6284 | 2.4090 | 2.5391 | 2.5926 |
| (0.5, 0, 0.25) | 0.8062 | 0.9429 | 1.6284 | 2.4088 | 2.5391 | 2.5926 |
| (0.5, 0, 0.5) | 0.8064 | 0.9429 | 1.6284 | 2.4089 | 2.5392 | 2.5925 |
| (0, 0.333, 0) | 0.9577 | 0.9607 | 1.5747 | 2.3820 | 2.5757 | 2.5985 |
| (0, 0.333, 0.25) | 0.9572 | 0.9604 | 1.5747 | 2.3820 | 2.5758 | 2.5985 |
| (0, 0.333, 0.5) | 0.9571 | 0.9604 | 1.5746 | 2.3820 | 2.5758 | 2.5985 |
| (0, 0.333, −0.25) | 0.9576 | 0.9606 | 1.5746 | 2.3820 | 2.5757 | 2.5985 |
| (0, 0.5, 0.25) | 0.9488 | 0.9498 | 1.5735 | 2.3827 | 2.5719 | 2.5970 |
| (0, 0.5, 0) | 0.9490 | 0.9498 | 1.5734 | 2.3828 | 2.5719 | 2.5970 |
| (0, 0.5, 0.5) | 0.9486 | 0.9498 | 1.5735 | 2.3828 | 2.5720 | 2.5970 |
| (0.125, 0.167, 0.25) | 0.9523 | 0.9586 | 1.5847 | 2.3836 | 2.5820 | 2.5931 |
| (0.125, 0.167, 0.5) | 0.9527 | 0.9587 | 1.5847 | 2.3836 | 2.5820 | 2.5931 |
| (0.125, 0.167, 0) | 0.9529 | 0.9588 | 1.5848 | 2.3838 | 2.5820 | 2.5933 |
| (0.125, 0.167, −0.25) | 0.9534 | 0.9590 | 1.5848 | 2.3839 | 2.5821 | 2.5934 |
| (0.125, 0, 0.5) | 0.9460 | 0.9624 | 1.5849 | 2.3840 | 2.5821 | 2.6001 |
| (0.125, 0, 0.25) | 0.9458 | 0.9623 | 1.5849 | 2.3841 | 2.5821 | 2.6001 |
| (0.125, 0, −0.25) | 0.9468 | 0.9626 | 1.5850 | 2.3841 | 2.5820 | 2.6001 |
| (0.125, 0, 0) | 0.9466 | 0.9625 | 1.5849 | 2.3842 | 2.5821 | 2.6001 |
| (0.125, 0.333, 0.25) | 0.9443 | 0.9473 | 1.5829 | 2.3848 | 2.5751 | 2.5895 |
| (0.125, 0.333, 0) | 0.9445 | 0.9472 | 1.5829 | 2.3849 | 2.5750 | 2.5896 |
| (0.125, 0.333, 0.5) | 0.9448 | 0.9474 | 1.5829 | 2.3849 | 2.5752 | 2.5897 |
| (0.125, 0.333, −0.25) | 0.9451 | 0.9473 | 1.5829 | 2.3850 | 2.5750 | 2.5897 |
| (0.125, −0.167, 0) | 0.9336 | 0.9581 | 1.5832 | 2.3857 | 2.5798 | 2.5984 |
| (0.125, −0.167, 0.25) | 0.9328 | 0.9580 | 1.5833 | 2.3857 | 2.5798 | 2.5984 |
| (0.125, −0.167, 0.5) | 0.9327 | 0.9579 | 1.5833 | 2.3857 | 2.5799 | 2.5984 |
| (0.125, −0.167, −0.25) | 0.9334 | 0.9581 | 1.5834 | 2.3857 | 2.5799 | 2.5984 |
| (0.125, 0.5, 0) | 0.9302 | 0.9440 | 1.5813 | 2.3864 | 2.5698 | 2.5906 |
| (0.125, 0.5, 0.25) | 0.9301 | 0.9440 | 1.5813 | 2.3864 | 2.5698 | 2.5905 |
| (0.125, 0.5, −0.25) | 0.9305 | 0.9440 | 1.5813 | 2.3864 | 2.5698 | 2.5906 |
| (0.125, 0.5, 0.5) | 0.9304 | 0.9441 | 1.5813 | 2.3865 | 2.5700 | 2.5906 |
| (0.125, −0.333, 0) | 0.9252 | 0.9495 | 1.5814 | 2.3869 | 2.5741 | 2.5928 |
| (0.125, −0.333, 0.25) | 0.9248 | 0.9495 | 1.5815 | 2.3869 | 2.5741 | 2.5928 |
| (0.125, −0.333, 0.5) | 0.9248 | 0.9495 | 1.5816 | 2.3869 | 2.5742 | 2.5928 |
| (0.125, −0.333, −0.25) | 0.9250 | 0.9494 | 1.5815 | 2.3869 | 2.5742 | 2.5928 |
| (0.375, 0.333, 0.5) | 0.8342 | 0.9426 | 1.6218 | 2.4023 | 2.5332 | 2.5906 |
| (0.375, 0.333, −0.25) | 0.8341 | 0.9426 | 1.6218 | 2.4023 | 2.5332 | 2.5905 |
| (0.375, 0.333, 0) | 0.8338 | 0.9426 | 1.6217 | 2.4022 | 2.5331 | 2.5904 |
| (0.375, 0.333, 0.25) | 0.8340 | 0.9426 | 1.6217 | 2.4022 | 2.5331 | 2.5904 |
| (0.375, 0.167, 0) | 0.8311 | 0.9435 | 1.6214 | 2.4034 | 2.5437 | 2.5910 |
| (0.375, 0.167, 0.5) | 0.8315 | 0.9435 | 1.6214 | 2.4033 | 2.5436 | 2.5911 |
| (0.375, 0.167, −0.25) | 0.8315 | 0.9435 | 1.6214 | 2.4034 | 2.5437 | 2.5911 |
| (0.375, 0.167, 0.25) | 0.8311 | 0.9434 | 1.6213 | 2.4032 | 2.5436 | 2.5909 |
| (0.375, 0.5, 0) | 0.8276 | 0.9420 | 1.6211 | 2.4025 | 2.5287 | 2.5895 |
| (0.375, 0.5, 0.25) | 0.8277 | 0.9420 | 1.6211 | 2.4026 | 2.5287 | 2.5895 |
| (0.375, 0.5, 0.5) | 0.8276 | 0.9419 | 1.6211 | 2.4028 | 2.5288 | 2.5896 |
| (0.375, 0.5, −0.25) | 0.8275 | 0.9420 | 1.6211 | 2.4026 | 2.5287 | 2.5895 |
| (0.375, 0, 0) | 0.8259 | 0.9438 | 1.6204 | 2.4048 | 2.5499 | 2.5906 |
| (0.375, 0, 0.25) | 0.8257 | 0.9439 | 1.6204 | 2.4048 | 2.5500 | 2.5906 |
| (0.375, 0, 0.5) | 0.8261 | 0.9439 | 1.6204 | 2.4048 | 2.5499 | 2.5906 |
| (0.375, 0, −0.25) | 0.8263 | 0.9439 | 1.6204 | 2.4047 | 2.5499 | 2.5905 |
| (0.375, −0.333, 0) | 0.8204 | 0.9420 | 1.6202 | 2.4040 | 2.5346 | 2.5887 |
| (0.375, −0.333, 0.25) | 0.8202 | 0.9420 | 1.6202 | 2.4042 | 2.5347 | 2.5888 |
| (0.375, −0.333, −0.25) | 0.8204 | 0.9419 | 1.6202 | 2.4040 | 2.5345 | 2.5887 |
| (0.375, −0.333, 0.5) | 0.8202 | 0.9420 | 1.6201 | 2.4041 | 2.5347 | 2.5888 |
| (0.375, −0.167, 0) | 0.8215 | 0.9430 | 1.6198 | 2.4052 | 2.5455 | 2.5892 |
| (0.375, −0.167, 0.25) | 0.8211 | 0.9430 | 1.6198 | 2.4052 | 2.5455 | 2.5892 |
| (0.375, −0.167, 0.5) | 0.8213 | 0.9430 | 1.6198 | 2.4051 | 2.5455 | 2.5892 |
| (0.375, −0.167, −0.25) | 0.8217 | 0.9429 | 1.6198 | 2.4050 | 2.5453 | 2.5891 |
| (0.25, 0.167, 0.25) | 0.8911 | 0.9465 | 1.6028 | 2.3933 | 2.5677 | 2.5875 |
| (0.25, 0.167, 0.5) | 0.8918 | 0.9466 | 1.6028 | 2.3933 | 2.5678 | 2.5876 |
| (0.25, 0.167, 0) | 0.8913 | 0.9464 | 1.6028 | 2.3934 | 2.5678 | 2.5874 |
| (0.25, 0.333, 0) | 0.8920 | 0.9435 | 1.6022 | 2.3934 | 2.5570 | 2.5875 |
| (0.25, 0.333, 0.25) | 0.8920 | 0.9434 | 1.6021 | 2.3934 | 2.5569 | 2.5876 |
| (0.25, 0.167, −0.25) | 0.8920 | 0.9465 | 1.6028 | 2.3935 | 2.5678 | 2.5875 |
| (0.25, 0.333, 0.5) | 0.8926 | 0.9434 | 1.6021 | 2.3935 | 2.5570 | 2.5877 |
| (0.25, 0.333, −0.25) | 0.8925 | 0.9434 | 1.6022 | 2.3935 | 2.5570 | 2.5876 |
| (0.25, 0, 0.5) | 0.8802 | 0.9484 | 1.6020 | 2.3945 | 2.5752 | 2.5860 |
| (0.25, 0, 0) | 0.8802 | 0.9484 | 1.6020 | 2.3946 | 2.5752 | 2.5860 |
| (0.25, 0, 0.25) | 0.8798 | 0.9484 | 1.6021 | 2.3946 | 2.5753 | 2.5861 |
| (0.25, 0, −0.25) | 0.8807 | 0.9484 | 1.6020 | 2.3946 | 2.5753 | 2.5861 |
| (0.25, 0.5, 0) | 0.8802 | 0.9420 | 1.6007 | 2.3948 | 2.5528 | 2.5866 |
| (0.25, 0.5, −0.25) | 0.8804 | 0.9420 | 1.6007 | 2.3948 | 2.5529 | 2.5867 |
| (0.25, 0.5, 0.25) | 0.8803 | 0.9419 | 1.6007 | 2.3949 | 2.5528 | 2.5867 |
| (0.25, 0.5, 0.5) | 0.8806 | 0.9419 | 1.6007 | 2.3950 | 2.5529 | 2.5868 |
| (0.25, −0.167, −0.25) | 0.8717 | 0.9466 | 1.6005 | 2.3959 | 2.5715 | 2.5847 |
| (0.25, −0.167, 0) | 0.8715 | 0.9466 | 1.6006 | 2.3960 | 2.5715 | 2.5847 |
| (0.25, −0.167, 0.5) | 0.8712 | 0.9467 | 1.6007 | 2.3960 | 2.5715 | 2.5846 |
| (0.25, −0.333, 0) | 0.8707 | 0.9433 | 1.5999 | 2.3961 | 2.5597 | 2.5853 |
| (0.25, −0.167, 0.25) | 0.8711 | 0.9467 | 1.6006 | 2.3961 | 2.5716 | 2.5847 |
| (0.25, −0.333, 0.25) | 0.8706 | 0.9433 | 1.6000 | 2.3962 | 2.5597 | 2.5853 |
| (0.25, −0.333, 0.5) | 0.8706 | 0.9433 | 1.6000 | 2.3962 | 2.5597 | 2.5853 |
| (0.25, −0.333, −0.25) | 0.8708 | 0.9434 | 1.5999 | 2.3962 | 2.5597 | 2.5853 |

BoltzTraP2 returned 1.6299 eV for the valence band's top and 2.3795 eV for the conduction band's bottom. Their difference is a gap of 0.750 eV, against 0.743 eV in the run that relaxed the cell, which had rVV10 and other settings. The gap is left as it is, with no hybrid's correction.

A series can swing between its points, so 40 further k-points beside the edges were calculated and kept out of the fit:

| k | V1 calculated | V1 fitted | C1 calculated | C1 fitted |
| --- | --- | --- | --- | --- |
| (0.004, −0.012, −0.011) | 1.5782 | 1.5782 | 2.3796 | 2.3796 |
| (−0.02, −0.009, 0.028) | 1.5783 | 1.5784 | 2.3797 | 2.3797 |
| (−0.012, 0.032, −0.071) | 1.5782 | 1.5782 | 2.3797 | 2.3797 |
| (−0.051, 0.059, 0.057) | 1.5791 | 1.5791 | 2.3807 | 2.3807 |
| (0.004, −0.012, 0.239) | 1.5781 | 1.5781 | 2.3796 | 2.3796 |
| (−0.02, −0.009, 0.278) | 1.5783 | 1.5783 | 2.3797 | 2.3797 |
| (−0.012, 0.032, 0.179) | 1.5782 | 1.5781 | 2.3797 | 2.3797 |
| (−0.051, 0.059, 0.307) | 1.5791 | 1.5790 | 2.3806 | 2.3807 |
| (0.004, −0.012, 0.489) | 1.5781 | 1.5781 | 2.3795 | 2.3795 |
| (−0.02, −0.009, −0.472) | 1.5783 | 1.5783 | 2.3796 | 2.3796 |
| (−0.012, 0.032, 0.429) | 1.5781 | 1.5781 | 2.3796 | 2.3796 |
| (−0.051, 0.059, −0.443) | 1.5790 | 1.5790 | 2.3807 | 2.3806 |
| (0.004, 0.155, −0.011) | 1.5772 | 1.5772 | 2.3803 | 2.3803 |
| (−0.02, 0.158, 0.028) | 1.5771 | 1.5772 | 2.3806 | 2.3806 |
| (−0.012, 0.199, −0.071) | 1.5766 | 1.5766 | 2.3810 | 2.3808 |
| (−0.051, 0.226, 0.057) | 1.5771 | 1.5771 | 2.3822 | 2.3822 |
| (0.004, 0.155, 0.239) | 1.5772 | 1.5772 | 2.3804 | 2.3804 |
| (−0.02, 0.158, 0.278) | 1.5772 | 1.5772 | 2.3807 | 2.3807 |
| (−0.012, 0.199, 0.179) | 1.5766 | 1.5766 | 2.3809 | 2.3809 |
| (−0.051, 0.226, 0.307) | 1.5771 | 1.5771 | 2.3823 | 2.3823 |
| (−0.496, 0.322, −0.011) | 1.6294 | 1.6294 | 2.4065 | 2.4065 |
| (0.48, 0.325, 0.028) | 1.6294 | 1.6294 | 2.4063 | 2.4062 |
| (0.488, 0.365, −0.071) | 1.6295 | 1.6296 | 2.4061 | 2.4060 |
| (0.449, 0.392, 0.057) | 1.6284 | 1.6284 | 2.4051 | 2.4051 |
| (−0.496, 0.322, 0.239) | 1.6295 | 1.6294 | 2.4067 | 2.4066 |
| (0.48, 0.325, 0.278) | 1.6294 | 1.6294 | 2.4064 | 2.4063 |
| (0.488, 0.365, 0.179) | 1.6296 | 1.6296 | 2.4061 | 2.4061 |
| (0.449, 0.392, 0.307) | 1.6285 | 1.6284 | 2.4052 | 2.4052 |
| (−0.496, 0.322, 0.489) | 1.6295 | 1.6294 | 2.4067 | 2.4067 |
| (0.48, 0.325, −0.472) | 1.6295 | 1.6294 | 2.4064 | 2.4064 |
| (0.488, 0.365, 0.429) | 1.6297 | 1.6296 | 2.4062 | 2.4062 |
| (0.449, 0.392, −0.443) | 1.6285 | 1.6285 | 2.4054 | 2.4053 |
| (−0.496, 0.322, −0.261) | 1.6294 | 1.6294 | 2.4067 | 2.4066 |
| (0.48, 0.325, −0.222) | 1.6294 | 1.6294 | 2.4064 | 2.4063 |
| (0.488, 0.365, −0.321) | 1.6296 | 1.6296 | 2.4063 | 2.4062 |
| (0.449, 0.392, −0.193) | 1.6285 | 1.6284 | 2.4052 | 2.4052 |
| (−0.496, 0.488, −0.011) | 1.6297 | 1.6298 | 2.4057 | 2.4057 |
| (0.48, 0.491, 0.028) | 1.6296 | 1.6296 | 2.4056 | 2.4056 |
| (0.488, −0.468, −0.071) | 1.6297 | 1.6297 | 2.4058 | 2.4057 |
| (0.449, −0.441, 0.057) | 1.6281 | 1.6281 | 2.4054 | 2.4054 |

Over all the bands, weighted by how near each level is to its edge, the root mean square miss is 0.1 meV. The series doesn't overshoot the calculated edges.

### Valleys and band edges

A valley is a minimum of a band's distance from the gap. Minima with a barrier of under 15 meV between them count as one valley, which is placed at a point of symmetry if it holds one, and its depth is that of its lowest point. These lie within 0.3 eV of their edge. Copies are those that symmetry makes, less any that are joined in that way, and more copies or bands hold more carriers at the same energy. Each band here holds one electron to a cell, since the two spins are counted apart.

| Carriers | k | Depth (eV) | Copies | Bands |
| --- | --- | --- | --- | --- |
| holes | (0.5, 0.5, 0.5) | 0.000 | 1 | 1 |
| electrons | (0, 0, 0.5) | 0.000 | 1 | 1 |
| electrons | (0.5, 0.5, 0) | 0.139 | 1 | 1 |
| electrons | (0.5, 0.5, 0) | 0.205 | 1 | 1 |
| electrons | (0, 0.5, 0) | 0.284 | 1 | 1 |

The highest valence band is 0.06 eV wide among the calculated points, and the lowest conduction band 0.03 eV.

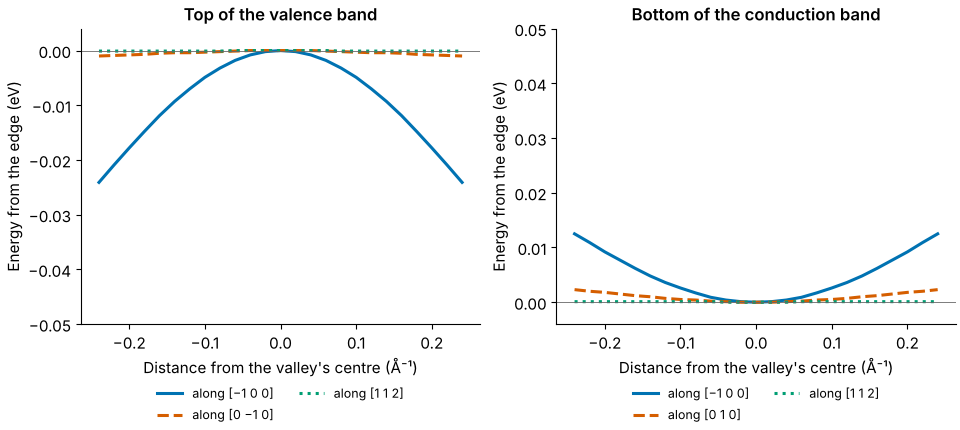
The interpolated bands of Ca9Ge4Kr5O27 (S3) near each edge, in r²SCAN, along the three principal axes of that side's conductivity. Thick lines are the band at the edge, and thin ones any of the next three that come into view. The two panels have their own scales.

The band at the holes' edge, in eV from that edge, through k = (0.5, 0.5, 0.5):

| Distance (Å⁻¹) | Along [−1 0 0] | Along [0 −1 0] | Along [1 1 2] |
| --- | --- | --- | --- |
| −0.24 | −0.0241 | −0.0010 | −0.0001 |
| −0.22 | −0.0209 | −0.0009 | −0.0001 |
| −0.20 | −0.0178 | −0.0008 | −0.0001 |
| −0.18 | −0.0148 | −0.0007 | −0.0001 |
| −0.16 | −0.0119 | −0.0005 | −0.0001 |
| −0.14 | −0.0093 | −0.0004 | −0.0001 |
| −0.12 | −0.0070 | −0.0004 | −0.0001 |
| −0.10 | −0.0049 | −0.0003 | −0.0001 |
| −0.08 | −0.0032 | −0.0002 | −0.0001 |
| −0.06 | −0.0018 | −0.0001 | 0.0000 |
| −0.04 | −0.0008 | 0.0000 | 0.0000 |
| −0.02 | −0.0002 | 0.0000 | 0.0000 |
| 0.00 | 0.0000 | 0.0000 | 0.0000 |
| 0.02 | −0.0002 | 0.0000 | 0.0000 |
| 0.04 | −0.0008 | 0.0000 | 0.0000 |
| 0.06 | −0.0018 | −0.0001 | 0.0000 |
| 0.08 | −0.0032 | −0.0002 | −0.0001 |
| 0.10 | −0.0049 | −0.0003 | −0.0001 |
| 0.12 | −0.0070 | −0.0004 | −0.0001 |
| 0.14 | −0.0093 | −0.0004 | −0.0001 |
| 0.16 | −0.0119 | −0.0005 | −0.0001 |
| 0.18 | −0.0148 | −0.0007 | −0.0001 |
| 0.20 | −0.0178 | −0.0008 | −0.0001 |
| 0.22 | −0.0209 | −0.0009 | −0.0001 |
| 0.24 | −0.0241 | −0.0010 | −0.0001 |

Its rise is its mean move away from the gap at ±0.04 Å⁻¹, and a parabola has m/mₑ = 3.81 eV Å² × k² over that rise. These masses are the fitted series' at this one point, and the next section's average over all the warm carriers.

| Along | Rise (meV) | Mass (mₑ) |
| --- | --- | --- |
| [−1 0 0] | 0.80 | 7.6 |
| [0 −1 0] | 0.00 | flat |
| [1 1 2] | 0.00 | flat |

The band at the electrons' edge, in eV from that edge, through k = (0, 0, 0.5):

| Distance (Å⁻¹) | Along [−1 0 0] | Along [0 1 0] | Along [1 1 2] |
| --- | --- | --- | --- |
| −0.24 | 0.0125 | 0.0023 | 0.0001 |
| −0.22 | 0.0109 | 0.0020 | 0.0001 |
| −0.20 | 0.0092 | 0.0018 | 0.0001 |
| −0.18 | 0.0077 | 0.0015 | 0.0001 |
| −0.16 | 0.0062 | 0.0012 | 0.0001 |
| −0.14 | 0.0048 | 0.0010 | 0.0001 |
| −0.12 | 0.0036 | 0.0007 | 0.0001 |
| −0.10 | 0.0026 | 0.0005 | 0.0001 |
| −0.08 | 0.0017 | 0.0004 | 0.0001 |
| −0.06 | 0.0009 | 0.0002 | 0.0001 |
| −0.04 | 0.0004 | 0.0001 | 0.0000 |
| −0.02 | 0.0001 | 0.0000 | 0.0000 |
| 0.00 | 0.0000 | 0.0000 | 0.0000 |
| 0.02 | 0.0001 | 0.0000 | 0.0000 |
| 0.04 | 0.0004 | 0.0001 | 0.0000 |
| 0.06 | 0.0009 | 0.0002 | 0.0001 |
| 0.08 | 0.0017 | 0.0004 | 0.0001 |
| 0.10 | 0.0026 | 0.0005 | 0.0001 |
| 0.12 | 0.0036 | 0.0007 | 0.0001 |
| 0.14 | 0.0048 | 0.0010 | 0.0001 |
| 0.16 | 0.0062 | 0.0012 | 0.0001 |
| 0.18 | 0.0077 | 0.0015 | 0.0001 |
| 0.20 | 0.0092 | 0.0018 | 0.0001 |
| 0.22 | 0.0109 | 0.0020 | 0.0001 |
| 0.24 | 0.0125 | 0.0023 | 0.0001 |

Its rises and masses are found in the same way.

| Along | Rise (meV) | Mass (mₑ) |
| --- | --- | --- |
| [−1 0 0] | 0.40 | 15 |
| [0 1 0] | 0.10 | flat |
| [1 1 2] | 0.00 | flat |

### Effective masses

The mass that counts for conduction averages over every valley and band that the carriers occupy. With one time τ between collisions, σ = ne²τ/m, so the calculated σ/τ and n give the tensor 1/m without any knowledge of τ.

For holes at 300 K, BoltzTraP2 returned these densities and conductivities, with σ/τ in 10¹⁶ S/(m s):

| Fermi level into the band (eV) | Holes per cm³ | xx | xy | xz | yy | yz | zz |
| --- | --- | --- | --- | --- | --- | --- | --- |
| −0.280 | 1.05×10¹⁶ | 0.0016 | 0.0000 | 0.0000 | 0.0000 | 0.0000 | 0.0000 |
| −0.260 | 2.28×10¹⁶ | 0.0036 | 0.0000 | −0.0001 | 0.0000 | 0.0000 | 0.0000 |
| −0.240 | 4.95×10¹⁶ | 0.0077 | 0.0000 | −0.0001 | 0.0000 | 0.0000 | 0.0000 |
| −0.220 | 1.07×10¹⁷ | 0.0167 | −0.0001 | −0.0003 | 0.0001 | 0.0000 | 0.0000 |
| −0.200 | 2.33×10¹⁷ | 0.0363 | −0.0001 | −0.0007 | 0.0002 | 0.0000 | 0.0000 |
| −0.180 | 5.04×10¹⁷ | 0.0786 | −0.0003 | −0.0015 | 0.0004 | 0.0000 | 0.0000 |
| −0.160 | 1.09×10¹⁸ | 0.1702 | −0.0006 | −0.0032 | 0.0008 | 0.0000 | 0.0001 |
| −0.140 | 2.36×10¹⁸ | 0.3679 | −0.0013 | −0.0070 | 0.0017 | 0.0000 | 0.0001 |
| −0.120 | 5.11×10¹⁸ | 0.7934 | −0.0029 | −0.0150 | 0.0037 | 0.0001 | 0.0003 |
| −0.100 | 1.10×10¹⁹ | 1.7008 | −0.0061 | −0.0321 | 0.0079 | 0.0001 | 0.0007 |
| −0.080 | 2.35×10¹⁹ | 3.5996 | −0.0130 | −0.0680 | 0.0168 | 0.0003 | 0.0014 |
| −0.060 | 4.93×10¹⁹ | 7.4194 | −0.0267 | −0.1402 | 0.0350 | 0.0006 | 0.0029 |

Between those rows, the 1.0×10¹⁷ holes per cm³ of a net doping of 10¹⁷ have this σ/τ, in the same unit:

```
    0.015595    -0.000056    -0.000295
   -0.000056     0.000072     0.000001
   -0.000295     0.000001     0.000006
```

Dividing by ne²/mₑ = 0.2818, also in that unit, gives 1/m in 1/mₑ:

```
    0.05534    -0.00020    -0.00105
   -0.00020     0.00026     0.00000
   -0.00105     0.00000     0.00002
```

Its principal masses are 18 along [1 0 0], over 30 along [0 1 0] and over 30 along [1 1 2]. The conductivity mass of grains side by side is their harmonic mean, 53.9 mₑ, which says only that the band is flat and its carriers are localised. The Fermi level lies 0.222 eV from the edge, inside the gap, where one parabolic band of free electrons would hold 4.71×10¹⁵ per cm³. The density-of-states mass is therefore (1.00×10¹⁷/4.71×10¹⁵)^(2/3) = 7.67 mₑ.

With four different tenths of the k-points left out of the fit, though never the two at the edges, the conductivity mass is 53.92, 53.94, 53.96 and 53.94. Its largest change, 0.020 mₑ, is taken as the error from the sampling.

For electrons at 300 K, BoltzTraP2 returned these densities and conductivities, with σ/τ in 10¹⁶ S/(m s):

| Fermi level into the band (eV) | Electrons per cm³ | xx | xy | xz | yy | yz | zz |
| --- | --- | --- | --- | --- | --- | --- | --- |
| −0.280 | 1.47×10¹⁶ | 0.0006 | 0.0000 | 0.0000 | 0.0000 | 0.0000 | 0.0000 |
| −0.260 | 3.18×10¹⁶ | 0.0013 | 0.0000 | 0.0000 | 0.0000 | 0.0000 | 0.0000 |
| −0.240 | 6.89×10¹⁶ | 0.0028 | −0.0001 | −0.0001 | 0.0001 | 0.0000 | 0.0000 |
| −0.220 | 1.49×10¹⁷ | 0.0061 | −0.0001 | −0.0001 | 0.0002 | 0.0000 | 0.0000 |
| −0.200 | 3.23×10¹⁷ | 0.0133 | −0.0003 | −0.0003 | 0.0004 | 0.0000 | 0.0000 |
| −0.180 | 7.01×10¹⁷ | 0.0288 | −0.0006 | −0.0005 | 0.0009 | 0.0000 | 0.0000 |
| −0.160 | 1.52×10¹⁸ | 0.0623 | −0.0014 | −0.0012 | 0.0020 | 0.0000 | 0.0000 |
| −0.140 | 3.29×10¹⁸ | 0.1346 | −0.0029 | −0.0026 | 0.0044 | 0.0001 | 0.0001 |
| −0.120 | 7.10×10¹⁸ | 0.2899 | −0.0063 | −0.0055 | 0.0095 | 0.0002 | 0.0002 |
| −0.100 | 1.53×10¹⁹ | 0.6198 | −0.0135 | −0.0118 | 0.0203 | 0.0004 | 0.0005 |
| −0.080 | 3.26×10¹⁹ | 1.3038 | −0.0282 | −0.0247 | 0.0428 | 0.0008 | 0.0010 |
| −0.060 | 6.82×10¹⁹ | 2.6537 | −0.0572 | −0.0504 | 0.0871 | 0.0016 | 0.0020 |

Between those rows, the 1.0×10¹⁷ electrons per cm³ of a net doping of 10¹⁷ have this σ/τ, in the same unit:

```
    0.004108    -0.000089    -0.000078
   -0.000089     0.000135     0.000002
   -0.000078     0.000002     0.000003
```

Dividing by ne²/mₑ = 0.2818, also in that unit, gives 1/m in 1/mₑ:

```
    0.01458    -0.00032    -0.00028
   -0.00032     0.00048     0.00001
   -0.00028     0.00001     0.00001
```

Its principal masses are over 30 along [1 0 0], over 30 along [0 1 0] and over 30 along [1 1 2]. The conductivity mass of grains side by side is their harmonic mean, 199 mₑ, which says only that the band is flat and its carriers are localised. The Fermi level lies 0.230 eV from the edge, inside the gap, where one parabolic band of free electrons would hold 3.44×10¹⁵ per cm³. The density-of-states mass is therefore (1.00×10¹⁷/3.44×10¹⁵)^(2/3) = 9.46 mₑ.

With four different tenths of the k-points left out of the fit, though never the two at the edges, the conductivity mass is 199.2, 199.2, 199.2 and 199.3. Its largest change, 0.14 mₑ, is taken as the error from the sampling. BoltzTraP2's four fits and sums, for both carriers, took 8 s on 4 CPUs (AMD EPYC).

Hotter carriers reach further from the edge, where a band is no longer a parabola and other valleys begin:

| Carriers | T (K) | Lightest | Middle | Heaviest | Conductivity mass | Density-of-states mass |
| --- | --- | --- | --- | --- | --- | --- |
| holes | 300 | 18.1 | over 30 | over 30 | over 30 | 7.67 |
| holes | 600 | over 30 | over 30 | over 30 | over 30 | 4.85 |
| holes | 900 | over 30 | over 30 | over 30 | over 30 | 3.55 |
| electrons | 300 | over 30 | over 30 | over 30 | over 30 | 9.46 |
| electrons | 600 | over 30 | over 30 | over 30 | over 30 | 5.80 |
| electrons | 900 | over 30 | over 30 | over 30 | over 30 | 4.49 |

### The undoped crystal

A band holds carriers as N = 2(m kT/2πħ²)^(3/2) levels at its edge would, with m the density-of-states mass above. Heat then excites nᵢ = √(N_c N_v) exp(−E_g/2kT) of each kind. The gap is 0.750 eV, as these bands have it, with no hybrid's correction, which may make nᵢ too high, and is kept at its value for atoms at rest.

| T (K) | N_c (per cm³) | N_v (per cm³) | E_g/2kT | nᵢ (per cm³) | Fermi level above the valence top (eV) |
| --- | --- | --- | --- | --- | --- |
| 300 | 7.30×10²⁰ | 5.33×10²⁰ | 14.50 | 3.15×10¹⁴ | 0.371 |
| 600 | 9.92×10²⁰ | 7.59×10²⁰ | 7.25 | 6.17×10¹⁷ | 0.368 |
| 900 | 1.24×10²¹ | 8.73×10²⁰ | 4.83 | 8.28×10¹⁸ | 0.361 |

### Limits

A mass's error bar is its largest change when a tenth of the k-points is left out of the fit. That covers the sampling alone, and not the functional or the model. Any open shell's filling is the one in which the run settled, and wasn't compared with others. No Boltzmann mobility is given. Moments that heat has disordered would scatter the carriers and change their bands, which this calculation leaves out. Whether the crystal can be doped is a question for its defects.

## Thermoelectric transport in Ca9Ge4Kr5O27 (S3)

The bands are VASP's, in r²SCAN, with a Hubbard U where the polymorph has one.

The values are those of state S3, which stands for the polymorph. The bands, and any rates of scattering, are those of the calculation of the carriers.

### From the bands alone

The Seebeck coefficient S is the mean entropy that a carrier takes with it, over its charge. It depends on how the time between collisions changes with energy, and not on its size, so with few carriers, all of one kind, the bands nearly settle it. Rigid bands are filled to each doping. Two simple models show how much it hangs on the scattering: one time for all carriers, and a rate in proportion to the density of states, as sound waves give. σ/τ is the conductivity for each second of that one time. A mean S is tr(σS)/tr σ, in which each direction counts by its conductivity, so off-diagonal terms can put it outside the three entries shown. The second model's rate can turn the sign of S, which is that model's doing and no prediction. Where heat excites about as many carriers as the doping gives, electrons and holes cancel in S, which then hangs on the gap and on the ratio of their times.

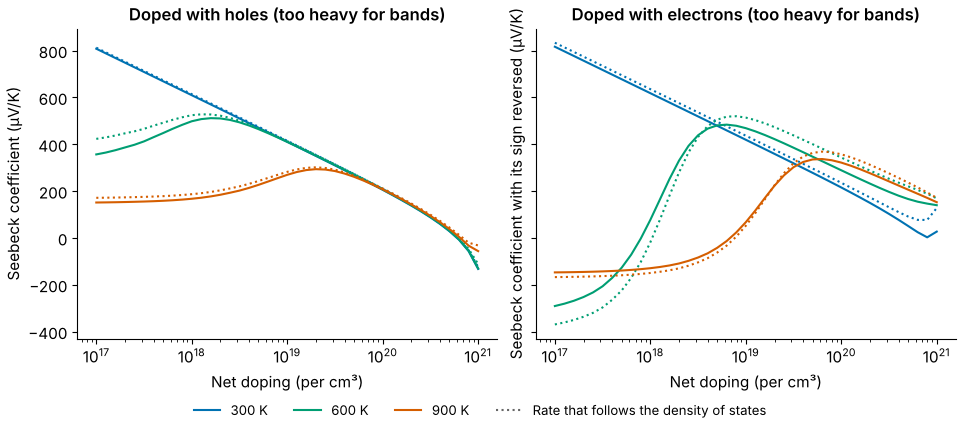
The Seebeck coefficient of Ca9Ge4Kr5O27 (S3) from its bands alone, for grains side by side. Solid lines give every carrier the same time between collisions, and dotted ones a rate of scattering in proportion to the density of states. Where the carriers are too heavy for bands, the values are only formal.

With holes, which are too heavy for band transport, so that these are formal values, BoltzTraP2's sums give the following, with S in μV/K:

| T (K) | Net doping per cm³ | Fermi level into the band (eV) | S xx | S yy | S zz | Mean S | Mean S in the second model | σ/τ (S/(m s)) |
| --- | --- | --- | --- | --- | --- | --- | --- | --- |
| 300 | 10¹⁷ | −0.222 | +808 | +835 | +811 | +808 | +812 | 5.22×10¹³ |
| 300 | 3×10¹⁷ | −0.193 | +713 | +741 | +716 | +713 | +718 | 1.57×10¹⁴ |
| 300 | 10¹⁸ | −0.162 | +609 | +637 | +612 | +610 | +614 | 5.22×10¹⁴ |
| 300 | 3×10¹⁸ | −0.134 | +515 | +542 | +517 | +515 | +519 | 1.56×10¹⁵ |
| 300 | 10¹⁹ | −0.102 | +410 | +438 | +413 | +410 | +415 | 5.19×10¹⁵ |
| 300 | 3×10¹⁹ | −0.073 | +314 | +343 | +318 | +314 | +319 | 1.53×10¹⁶ |
| 300 | 10²⁰ | −0.040 | +205 | +236 | +211 | +205 | +210 | 4.85×10¹⁶ |
| 300 | 3×10²⁰ | −0.004 | +94 | +129 | +106 | +94 | +97 | 1.21×10¹⁷ |
| 300 | 10²¹ | +0.072 | −133 | −90 | −106 | −133 | −124 | 9.27×10¹⁶ |
| 600 | 10¹⁷ | −0.364 | +375 | −494 | −331 | +357 | +423 | 2.38×10¹⁴ |
| 600 | 3×10¹⁷ | −0.355 | +424 | −413 | −257 | +409 | +463 | 2.64×10¹⁴ |
| 600 | 10¹⁸ | −0.330 | +505 | −89 | +25 | +498 | +524 | 3.89×10¹⁴ |
| 600 | 3×10¹⁸ | −0.284 | +498 | +337 | +366 | +496 | +503 | 8.87×10¹⁴ |
| 600 | 10¹⁹ | −0.223 | +410 | +410 | +402 | +410 | +413 | 2.81×10¹⁵ |
| 600 | 3×10¹⁹ | −0.166 | +316 | +333 | +321 | +316 | +319 | 8.25×10¹⁵ |
| 600 | 10²⁰ | −0.100 | +207 | +227 | +214 | +207 | +210 | 2.59×10¹⁶ |
| 600 | 3×10²⁰ | −0.032 | +95 | +116 | +104 | +95 | +99 | 6.40×10¹⁶ |
| 600 | 10²¹ | +0.108 | −131 | −98 | −114 | −130 | −112 | 5.01×10¹⁶ |
| 900 | 10¹⁷ | −0.361 | +178 | −504 | −242 | +151 | +171 | 2.20×10¹⁵ |
| 900 | 3×10¹⁷ | −0.360 | +181 | −502 | −238 | +155 | +175 | 2.21×10¹⁵ |
| 900 | 10¹⁸ | −0.357 | +192 | −495 | −227 | +167 | +187 | 2.26×10¹⁵ |
| 900 | 3×10¹⁸ | −0.347 | +222 | −472 | −192 | +200 | +218 | 2.40×10¹⁵ |
| 900 | 10¹⁹ | −0.316 | +282 | −353 | −54 | +270 | +282 | 3.12×10¹⁵ |
| 900 | 3×10¹⁹ | −0.254 | +291 | −5 | +174 | +287 | +293 | 6.12×10¹⁵ |
| 900 | 10²⁰ | −0.161 | +207 | +205 | +207 | +207 | +211 | 1.77×10¹⁶ |
| 900 | 3×10²⁰ | −0.060 | +100 | +154 | +118 | +100 | +105 | 4.33×10¹⁶ |
| 900 | 10²¹ | +0.146 | −62 | +282 | +94 | −56 | −32 | 3.77×10¹⁶ |

With four different tenths of the k-points left out of the fit, the mean S at 300 K and 10¹⁹ holes per cm³ is +410.5, +410.5, +410.5 and +410.5.

With electrons, which are too heavy for band transport, so that these are formal values, BoltzTraP2's sums give the following, with S in μV/K:

| T (K) | Net doping per cm³ | Fermi level into the band (eV) | S xx | S yy | S zz | Mean S | Mean S in the second model | σ/τ (S/(m s)) |
| --- | --- | --- | --- | --- | --- | --- | --- | --- |
| 300 | 10¹⁷ | −0.230 | −816 | −849 | −810 | −817 | −834 | 1.42×10¹³ |
| 300 | 3×10¹⁷ | −0.202 | −721 | −754 | −715 | −722 | −739 | 4.24×10¹³ |
| 300 | 10¹⁸ | −0.170 | −617 | −651 | −611 | −618 | −635 | 1.41×10¹⁴ |
| 300 | 3×10¹⁸ | −0.142 | −522 | −556 | −516 | −523 | −541 | 4.24×10¹⁴ |
| 300 | 10¹⁹ | −0.111 | −418 | −452 | −412 | −419 | −437 | 1.40×10¹⁵ |
| 300 | 3×10¹⁹ | −0.082 | −322 | −358 | −316 | −323 | −341 | 4.15×10¹⁵ |
| 300 | 10²⁰ | −0.049 | −214 | −255 | −208 | −215 | −235 | 1.30×10¹⁶ |
| 300 | 3×10²⁰ | −0.015 | −106 | −169 | −99 | −108 | −136 | 3.23×10¹⁶ |
| 300 | 10²¹ | +0.053 | −9 | −245 | +91 | −27 | −128 | 3.72×10¹⁶ |
| 600 | 10¹⁷ | −0.378 | +312 | −561 | −393 | +291 | +370 | 2.19×10¹⁴ |
| 600 | 3×10¹⁷ | −0.369 | +238 | −614 | −441 | +214 | +303 | 2.05×10¹⁴ |
| 600 | 10¹⁸ | −0.343 | −48 | −699 | −522 | −77 | +19 | 1.96×10¹⁴ |
| 600 | 3×10¹⁸ | −0.298 | −413 | −696 | −517 | −430 | −419 | 3.06×10¹⁴ |
| 600 | 10¹⁹ | −0.237 | −459 | −610 | −430 | −469 | −514 | 8.80×10¹⁴ |
| 600 | 3×10¹⁹ | −0.180 | −380 | −518 | −336 | −390 | −442 | 2.58×10¹⁵ |
| 600 | 10²⁰ | −0.115 | −279 | −417 | −230 | −289 | −343 | 8.31×10¹⁵ |
| 600 | 3×10²⁰ | −0.049 | −189 | −327 | −127 | −200 | −257 | 2.28×10¹⁶ |
| 600 | 10²¹ | +0.054 | −128 | −209 | −16 | −140 | −169 | 6.72×10¹⁶ |
| 900 | 10¹⁷ | −0.388 | +174 | −506 | −245 | +147 | +167 | 2.19×10¹⁵ |
| 900 | 3×10¹⁷ | −0.387 | +170 | −508 | −248 | +143 | +163 | 2.18×10¹⁵ |
| 900 | 10¹⁸ | −0.384 | +157 | −513 | −258 | +129 | +150 | 2.15×10¹⁵ |
| 900 | 3×10¹⁸ | −0.374 | +118 | −527 | −284 | +87 | +108 | 2.07×10¹⁵ |
| 900 | 10¹⁹ | −0.344 | −32 | −544 | −335 | −67 | −52 | 2.00×10¹⁵ |
| 900 | 3×10¹⁹ | −0.282 | −271 | −513 | −336 | −295 | −310 | 2.84×10¹⁵ |
| 900 | 10²⁰ | −0.190 | −308 | −422 | −254 | −322 | −357 | 7.67×10¹⁵ |
| 900 | 3×10²⁰ | −0.096 | −234 | −325 | −158 | −246 | −280 | 2.19×10¹⁶ |
| 900 | 10²¹ | +0.034 | −143 | −202 | −54 | −153 | −171 | 7.04×10¹⁶ |

With four different tenths of the k-points left out of the fit, the mean S at 300 K and 10¹⁹ electrons per cm³ is −419.2, −419.2, −419.2 and −419.2.

### Limits

The error bar on a Seebeck coefficient from the bands alone is its largest change when a tenth of the k-points is left out of the fit. That covers the sampling alone, and not the functional or the model. No Hubbard term is added. The moments were started parallel, which needn't be the lowest order, with a net 8 μB. The cell ended with 6.0 μB, so some have changed size or turned. That state is kept at every temperature. That parts the two spins' edges by 645 meV for holes and 139 meV for electrons. Once heat disorders the moments both spins would count alike, which can double a band's effective density of states and add up to (k/e) ln 2 to the size of its Seebeck coefficient. Any open shell's filling is the one in which the run settled, and wasn't compared with others. No power factor is given. Moments that heat has disordered would scatter the carriers and change their bands, which this calculation leaves out. The holes are so heavy that they may hop, and the Seebeck coefficient of a band then doesn't apply. The electrons are so heavy that they may hop, and the Seebeck coefficient of a band then doesn't apply. The bands are taken as rigid, and as they are at 0 K. Whether the crystal can be doped so far, or survives these temperatures, isn't decided here.
